# Simulated properties of NiH2BrN, polymorph S87

The nominal charges in NiH2BrN are Ni +2, H +1, Br -1 and N -3. A structure search gave the polymorphs and their orderings their names. “The learned potential” is the interatomic potential of that search. Our DFT code, like VASP, is a plane-wave DFT code. r²SCAN+EpsX is a hybrid whose share of exact exchange is set by the crystal's calculated ε∞. These logs supplement a report on the compound, whose other calculations supply the inputs that aren't derived here.

S87, an ordered state, as relaxed in r²SCAN+rVV10 with no U, in fractional coordinates:
Pmma; a 5.842, b 3.762, c 5.794, α 90.0, β 90.0, γ 90.0
Ni 2c 0.000 0.000 0.500
H 4k 0.250 0.213 0.830
Br 2f 0.250 0.500 0.272
N 2e 0.250 0.000 0.722
Ni has 6 Br/N at 1.95–2.72 Å; H has 1 N at 1.02 Å.
By those neighbours, the Ni polyhedra share corners, edges and faces with one another and form sheets; the H polyhedra share corners with one another and form isolated groups. All the bonds between cations and anions together form sheets.

A calculation below may use another cell or other axes, or relax the structure again.

## Magnetism of NiH2BrN, polymorph S87

These runs look for the magnetic ground state. They fix a Hubbard U, try several fillings of the open shells, and go on to compare spin orders where there are any to compare.

Starting structure, polymorph S87, as r²SCAN+rVV10 relaxed it
atoms  volume (Å³ an atom)
10     12.732

Our DFT code, linear response in r²SCAN+U, polymorph S87, in a first state, with U in = Ni 4.0 eV, cell repeated 2×2×2
Crystal: 80 atoms, lattice volume = 1018.576 Å³
Ni (atom 6 and its equivalents): n₀ = 8.2619, χ₀ = -0.0879 eV⁻¹, χ = -0.0636 eV⁻¹, U = 4.338 eV

Our DFT code, linear response in r²SCAN+U, polymorph S87, in the lowest state of the search below, with U in = Ni 4.34 eV, cell repeated 2×2×2
Crystal: 80 atoms, lattice volume = 1018.576 Å³
Ni (atom 6 and its equivalents): n₀ = 8.2540, χ₀ = -0.0841 eV⁻¹, χ = -0.0617 eV⁻¹, U = 4.309 eV

U by element, polymorph S87. The U used comes from the state before the last search, as the mean over that element's sites, and the last column is how far it moves when recalculated in that search's lowest state
element  U used (eV)  from             change (eV)
Ni       4.34         linear response  -0.03

Occupation-matrix control in r²SCAN+U, polymorph S87, Ni with 8 electrons: 12 of 12 starts converged (the shell has 10 high-spin fillings), and the lowest 10 are listed
start                               above lowest (eV an ion)  gap (eV)  moments (μB)
↑ z2 xz yz x2-y2, ↓ z2 xz yz x2-y2  0.0000                    2.67      Ni +1.62,-1.62
↑ z2 xz yz x2-y2 xy, ↓ xz yz x2-y2  0.0163                    2.11      Ni +1.63,+1.63 Br +0.14,+0.14
↑ z2 xz yz x2-y2 xy, ↓ xz yz xy     0.0163                    2.12      Ni +1.63,+1.63 Br +0.14,+0.14
↑ z2 xz yz x2-y2 xy, ↓ z2 xz yz     0.0163                    2.11      Ni +1.63,+1.63 Br +0.14,+0.14
↑ z2 xz yz x2-y2 xy, ↓ z2 xz x2-y2  0.0163                    2.11      Ni +1.63,+1.63 Br +0.14,+0.14
↑ z2 xz yz x2-y2 xy, ↓ z2 xz xy     0.0163                    2.11      Ni +1.63,+1.63 Br +0.14,+0.14
↑ z2 xz yz x2-y2 xy, ↓ z2 yz x2-y2  0.0163                    2.11      Ni +1.63,+1.63 Br +0.14,+0.14
↑ z2 xz yz x2-y2 xy, ↓ xz x2-y2 xy  0.7195                    1.77      Ni +1.67,+1.67
↑ z2 xz yz x2-y2 xy, ↓ yz x2-y2 xy  0.7195                    1.77      Ni +1.67,+1.67
↑ z2 xz yz x2-y2 xy, ↓ z2 yz xy     0.7195                    1.77      Ni +1.67,+1.67

Our DFT code, U-ramping in r²SCAN+U, polymorph S87 (some columns)
ramp step   1: up U = 0.0000 eV  F+E_penalty+E_count = -18113.21218287 eV  (n_scf = 29, accepted)
ramp step   2: up U = 0.2500 eV  F+E_penalty+E_count = -18113.11314278 eV  (n_scf = 13, accepted)
ramp step   3: up U = 0.5000 eV  F+E_penalty+E_count = -18113.01672221 eV  (n_scf = 12, accepted)
ramp step   4: up U = 1.0000 eV  F+E_penalty+E_count = -18112.82985047 eV  (n_scf = 14, accepted)
ramp step   5: up U = 1.5000 eV  F+E_penalty+E_count = -18112.65050280 eV  (n_scf = 14, accepted)
ramp step   6: up U = 2.2500 eV  F+E_penalty+E_count = -18112.39471930 eV  (n_scf = 14, accepted)
ramp step   7: up U = 3.0000 eV  F+E_penalty+E_count = -18112.15389328 eV  (n_scf = 16, accepted)
ramp step   8: up U = 3.7500 eV  F+E_penalty+E_count = -18111.92718855 eV  (n_scf = 17, accepted)
ramp step   9: up U = 4.3400 eV  F+E_penalty+E_count = -18111.75831846 eV  (n_scf = 17, accepted)

The routes to the ground state at that U, polymorph S87. Each is named for its start, which the run is free to leave. The fillings tried have the nominal charge's count of electrons, or one within an electron of it. Where none of them beat the state that the search began with, an element's lowest filling is that state's
route                          E (eV)        gap (eV)  moments (μB)
lowest of all                  -18111.79095  2.669     Ni +1.62,-1.62
each element's lowest filling  -18111.75832  2.112     Ni +1.63,+1.63 Br +0.14,+0.14
Our code's search              -18111.79095  2.669     Ni +1.62,-1.62
U-ramping                      -18111.75832  2.114     Ni +1.63,+1.63 Br +0.14,+0.14

Unlike fillings after relaxation of the cell and atoms in r²SCAN+U+D4, polymorph S87. The spin orders are calculated on filling 1
state      atoms  volume (Å³ an atom)  space group  E (eV)        gap (eV)  moments (μB)
filling 1  10     13.251               Pmma         -18112.51685  1.965     Ni +1.65,+1.65 Br +0.13,+0.13
filling 2  10     13.587               P2_1/m       -18110.89064  2.589     Ni -0.00,-0.00

The same in HSE06+D4, polymorph S87
state      E (eV)        gap (eV)  moments (μB)
filling 1  -18083.24316  2.285     Ni +1.61,+1.61 Br +0.17,+0.17
filling 2  -18082.67765  3.176     Ni -0.03,+0.03

The primitive cell to which the supercells and wavevectors below refer, and its spins, polymorph S87
a =   0.0002   3.8255   0.0013  (Å; length 3.826)
b =  -0.0008   0.0020   5.8009  (Å; length 5.801)
c =   5.9713   0.0003  -0.0008  (Å; length 5.971)
element  fractional position   moment (μB)
Ni       0.9996 0.4996 0.0019  +1.65
Ni       0.0020 0.5003 0.5020  +1.65

Collinear spin orders in r²SCAN+U, polymorph S87: the lowest 14 of 18, each against parallel spins in its own supercell (rows of the matrix on the primitive cell)
supercell    spins     above parallel (meV a primitive cell)  gap (eV)
200/010/001  uddu      -34.298                                3.21
110/020/001  uddu      -33.189                                3.25
100/020/001  uddu      -24.772                                2.86
100/030/001  ududdu    -24.155                                2.81
300/010/001  uuduud    -24.153                                2.62
100/010/001  ud        -22.925                                2.74
102/012/004  uududdud  -20.824                                2.83
100/011/002  uudd      -17.618                                2.81
100/010/002  uudd      -16.731                                2.73
100/010/002  uuud      -14.185                                2.39
101/010/002  uudd      -9.771                                 2.53
101/011/002  uudd      -8.221                                 2.50
300/010/001  uuuddd    -4.311                                 2.65
100/020/001  uudd      -1.649                                 2.00

The order that is called the lowest from here on, polymorph S87
uddu in 200/010/001

Heisenberg fit, E = −Σ J s·s′ over pairs of unit spins within 7.0 Å, polymorph S87: 18 orders, rms energy 18.366 meV, rms miss of an order that is left out 3.205 meV
pair   distance (Å)  pairs a cell  J (meV)  error (meV)
Ni–Ni  2.99–2.99     2             1.948    0.385
Ni–Ni  3.83–3.83     2             0.246    0.332
Ni–Ni  4.85–4.86     4             -4.020   0.198
Ni–Ni  5.80–5.80     2             0.018    0.309
Ni–Ni  5.97–5.97     2             -0.086   0.347
Ni–Ni  6.52–6.53     4             -0.073   0.178
Ni–Ni  6.95–6.95     4             -0.174   0.143

Our DFT code, HSE06, polymorph S87, the lowest order, run in supercell 200/010/001
Crystal: 20 atoms, lattice volume = 265.020 Å³
Magnetization: 0.0000 μB (64.0000 up, 64.0000 down)
Absolute magnetization: 7.6724 μB (∫|ρ↑−ρ↓|, with the PAW one-centre terms)
E sigma→0 (E₀):  -36163.691987 eV

Our DFT code, HSE06, polymorph S87, a rival (ud in 100/010/001), run in supercell 200/010/001
Crystal: 20 atoms, lattice volume = 265.020 Å³
Magnetization: 0.0000 μB (64.0000 up, 64.0000 down)
Absolute magnetization: 7.5634 μB (∫|ρ↑−ρ↓|, with the PAW one-centre terms)
E sigma→0 (E₀):  -36163.660864 eV

That rival above the lowest order, polymorph S87. It is the closest among the orders that fit one supercell with the lowest, kept their moments before the hybrid and differ from it in the fitted pairs' alignments. The hybrid's difference is rounded to a hundredth of a meV
functional  meV a primitive cell
r²SCAN+U    11.373
HSE06       15.560
other orders that lie below that rival in r²SCAN+U and weren't run in HSE06: 4, the nearest within 1.109 meV of the lowest

Classical Monte Carlo on the fitted couplings, without anisotropy, polymorph S87. The order parameter m is the root of the spins' share in their strongest wavevector, and the other columns are the largest cell's. χ is from the net moment's mean square with nothing subtracted, so in a cell with a net moment it grows with the cell
T (K)  m, 384 spins  m, 1536 spins  m, 3200 spins  C (k_B a spin)  χ (μB/T a spin)  net moment / saturation  wavevector
13     0.880         0.896          0.899          1.20            0.00348          0.004                    0.5 0 0
17.3   0.837         0.862          0.859          0.93            0.00335          0.005                    0.5 0 0
21.4   0.789         0.816          0.820          1.04            0.00359          0.006                    0.5 0 0
28.4   0.688         0.743          0.756          1.27            0.00361          0.007                    0.5 0 0
37.7   0.592         0.630          0.629          1.49            0.004            0.008                    0.5 0 0
50     0.404         0.354          0.317          2.44            0.00397          0.009                    0.5 0 0
61.8   0.267         0.151          0.110          0.78            0.00468          0.011                    0.5 0.1 0
77     0.195         0.108          0.081          0.38            0.00435          0.012                    0.5 0.1 0
102    0.165         0.092          0.067          0.15            0.0034           0.012                    0.438 0.8 0.1

Peaks in that Monte Carlo, polymorph S87
spins  peak of m's variance (K)  maximum of smoothed C (K)  its height (k_B a spin)
384    37.44                     50                         1.79
1536   44.79                     50                         1.91
3200   41.36                     50                         2.18
peak of m's variance for 8 sets of couplings drawn from the fit's errors, each cooled through half as many temperatures, 384 spins (K): 21.97, 51.61, 11.74, 30.94, 43.49, 13.61, 50.4, 40.35
their standard deviation (K): 15.89
m at the lowest temperature (1.68 K), from the smallest cell to the largest: 0.985, 0.988, 0.988
the largest cell's strongest wavevector at the 50 temperatures below the peak: 0.5 0 0 at 50
its highest m there: 0.988

The lowest order after its own relaxation in r²SCAN+U+D4, polymorph S87. A supercell has its own k-mesh, so this energy doesn't compare with the primitive cell's
state         atoms  volume (Å³ an atom)  space group  E (eV)        gap (eV)  moments (μB)
lowest order  20     13.265               Pmma         -36225.10369  3.219     Ni +1.64,-1.64,-1.64,+1.64



Our DFT code, the lowest of the runs with spin–orbit coupling, polymorph S87. Fully relativistic potentials give this energy a zero of its own.
r²SCAN+U gives a shell that isn't half full too little orbital moment, in an f shell by several times, so its orbital and total moments here are unreliable
Magnetization: |M| = 0.0000 μB,  M = (+0.0000, -0.0000, +0.0000) μB
E sigma→0 (E₀):  -36203.856887 eV
--- Hubbard shell moments (per corrected site; Tr N in electrons; μ in μ_B) ---
  shell 0 (Ni): Tr N=8.2465  μ_S=(+1.6961, -0.0000, +0.0009)  μ_L=(+0.0919, +0.0000, +0.0079)  μ=(+1.7880, +0.0000, +0.0087)
  shell 1 (Ni): Tr N=8.2467  μ_S=(-1.6960, -0.0000, +0.0009)  μ_L=(-0.0919, +0.0000, +0.0079)  μ=(-1.7878, +0.0000, +0.0087)
  shell 2 (Ni): Tr N=8.2465  μ_S=(-1.6961, +0.0000, -0.0009)  μ_L=(-0.0919, -0.0000, -0.0079)  μ=(-1.7880, -0.0000, -0.0087)
  shell 3 (Ni): Tr N=8.2467  μ_S=(+1.6960, +0.0000, -0.0009)  μ_L=(+0.0919, -0.0000, -0.0079)  μ=(+1.7878, -0.0000, -0.0087)

Our DFT code, high-frequency dielectric tensor by linear response in HSE06, polymorph S87, and the hybrid's share of exact exchange
  3.916   -0.000   -0.000
 -0.000    3.918   -0.001
 -0.000   -0.001    3.240
3 / trace = 3 / 11.074 = 0.271
Our DFT code warned that the k-mesh looks too coarse for this response.

On the structure relaxed in r2SCAN+EpsX+D4, polymorph S87 (20 atoms, Pmma, 13.17 Å³ an atom). The gaps are between the points of a coarse k-mesh, and so are upper limits
method and order                E (eV)        gap (eV)  net moment (μB)  moments (μB)
r2SCAN+EpsX+D4, lowest order    -36218.13654  5.409     0.0              Ni +1.66,-1.66,-1.66,+1.66
r2SCAN+EpsX+D4, parallel spins  -36218.07138  4.203     8.0              Ni +1.67,+1.67,+1.67,+1.67 Br +0.14,+0.14,+0.14,+0.14
HSE06+D4, lowest order          -36166.6289   3.389     0.0              Ni +1.59,-1.59,-1.59,+1.59

The lowest order's own cell after that relaxation, and its moments over 0.3 μB, polymorph S87
a =  -0.0003   0.0005   5.7662  (Å; length 5.766)
b =   5.9708   0.0001  -0.0002  (Å; length 5.971)
c =   0.0001   7.6503   0.0006  (Å; length 7.650)
element  fractional position   moment (μB)
Ni       0.4997 0.0018 0.5000  +1.66
Ni       0.5002 0.5018 0.0009  -1.66
Ni       0.4997 0.0018 1.0000  -1.66
Ni       0.5002 0.5018 0.5009  +1.66

### Limits

An order is the lowest only among the collinear ones that were tried, and on the one state of the open shells that they started from. Any temperature is for classical spins with fitted couplings. For an open f shell that isn't half filled, those leave out the shell's large anisotropy, and the temperature is no prediction.

## Charges and bonding of NiH2BrN in polymorph S87

It is one ordered structure, in space group Pmma.

Bader's analysis divides space at the surfaces across which the electron density has no gradient, so that each nucleus has a basin. The basins were found in the density of all electrons, rebuilt from the projector-augmented waves, with the weights of Yu and Trinkle in critic2. The smooth valence density was then added up in them, since a grid can't resolve the cusps at the nuclei.

The cell has 10 atoms, and these vectors in Å, which fix the axes x, y and z and all fractional coordinates: a₁ = (0.0000, 3.7618, 0.0000); a₂ = (0.0000, 0.0000, 5.7937); a₃ = (5.8419, 0.0000, 0.0000). The density is that of r²SCAN+rVV10 in VASP at 600 eV, on a 6×4×4 mesh of k-points, and is tabulated on a grid of 64×100×100 points. A Hubbard U − J of 2.2 eV on the d shell of Ni is added, as calculated in VASP for this composition, chosen within the range tried to match HSE06's moment, and the structure is kept as it was relaxed, without a U and with the relaxation's own spins. The spins are in the lowest collinear order that was found for a cell of 10 atoms, with opposed sublattices.

```
       N       E                     dE             d eps       ncg     rms          rms(c)
DAV:   1     0.830234540598E+03    0.83023E+03   -0.39495E+04 16516   0.362E+03
DAV:   2     0.102876167580E+02   -0.81995E+03   -0.78655E+03 16308   0.123E+03
DAV:   3    -0.101375604335E+03   -0.11166E+03   -0.10851E+03 17038   0.515E+02
DAV:   4    -0.110103644208E+03   -0.87280E+01   -0.84331E+01 17268   0.158E+02
DAV:   5    -0.110646340711E+03   -0.54270E+00   -0.51479E+00 15948   0.250E+01
DAV:   6    -0.110708741682E+03   -0.62401E-01   -0.60504E-01 16320   0.882E+00    0.314E+01
DAV:   7    -0.839064225656E+02    0.26802E+02   -0.93919E+01 15848   0.376E+02    0.129E+01
DAV:   8    -0.839882947833E+02   -0.81872E-01   -0.61919E+00 16568   0.927E+01    0.797E+00
DAV:   9    -0.842696854963E+02   -0.28139E+00   -0.30334E+00 16864   0.537E+01    0.467E+00
DAV:  10    -0.844114364256E+02   -0.14175E+00   -0.67230E-01 16688   0.394E+01    0.259E+00
DAV:  11    -0.844624048251E+02   -0.50968E-01   -0.30970E-01 16832   0.223E+01    0.124E+00
DAV:  12    -0.844667140985E+02   -0.43093E-02   -0.76432E-02 15464   0.198E+01    0.395E-01
DAV:  13    -0.844698145131E+02   -0.31004E-02   -0.10832E-02 15840   0.246E+00    0.179E-01
DAV:  14    -0.844705470241E+02   -0.73251E-03   -0.17011E-03 16728   0.127E+00    0.821E-02
DAV:  15    -0.844706664742E+02   -0.11945E-03   -0.28951E-04 15416   0.725E-01    0.382E-02
DAV:  16    -0.844707044883E+02   -0.38014E-04   -0.15836E-04 16096   0.270E-01    0.170E-02
DAV:  17    -0.844706896112E+02    0.14877E-04   -0.19681E-05 11104   0.153E-01    0.110E-02
DAV:  18    -0.844706836772E+02    0.59340E-05   -0.10510E-05  8824   0.241E-01    0.676E-03
DAV:  19    -0.844706922656E+02   -0.85884E-05   -0.26227E-06  6928   0.105E-01    0.558E-03
DAV:  20    -0.844707023796E+02   -0.10114E-04   -0.12373E-06  6872   0.121E-01    0.410E-03
DAV:  21    -0.844707091781E+02   -0.67985E-05   -0.13188E-06  6384   0.121E-01    0.343E-03
DAV:  22    -0.844707128736E+02   -0.36955E-05   -0.12673E-06  6792   0.104E-01    0.164E-03
DAV:  23    -0.844707157703E+02   -0.28967E-05   -0.24012E-06  6448   0.603E-02
   1 F= -.84470716E+02 E0= -.84470716E+02  d E =-.488901E-18  mag=    -0.0000
```

This is critic2's table, with the atoms in order of atomic number. Volumes are in bohr³, each of 0.14818 Å³. The last column has the valence electrons in each basin, and the columns cp, ncp and mult, which label the sites, aren't used. Nor are Pop and Lap, the sums of the whole density and its Laplacian, which the cusps spoil.

```
* Integrated atomic properties
# Integrable properties 1 to 4
# Id   cp   ncp   Name  Z   mult     Volume            Pop             Lap          electrons
  1    1    1      H    1   --   2.50820070E+01  6.04670991E-01  5.57537772E-02  6.03114312E-01
  2    2    1      H    1   --   2.50819950E+01  6.04670689E-01  5.57536125E-02  6.03113941E-01
  3    3    1      H    1   --   2.50820035E+01  6.04670683E-01  5.57538150E-02  6.03113922E-01
  4    4    1      H    1   --   2.50820018E+01  6.04670733E-01  5.57540039E-02  6.03113955E-01
  5    5    2      N    7   --   9.81026008E+01  8.33243696E+00  4.51358449E-02  6.29808579E+00
  6    6    2      N    7   --   9.81026141E+01  8.33243760E+00  4.51191480E-02  6.29808619E+00
  7    7    3      Ni   28  --   7.35468606E+01  5.10354731E+01  2.09281279E-01  1.69084372E+01
  8    8    3      Ni   28  --   7.35468838E+01  5.10354720E+01  2.09281690E-01  1.69084371E+01
  9    9    4      Br   35  --   2.07792653E+02  3.95974876E+01 -3.65916383E-01  7.58724502E+00
  10   10   4      Br   35  --   2.07792670E+02  3.95974875E+01 -3.65916787E-01  7.58724532E+00
------------------------------------------------------------------------------------------------
  Sum                            8.59212289E+02  2.00349478E+02 -3.59718699E-10  6.39999927E+01
```

critic2 took 0.8 s, reading the grids included, with 16 threads (AMD EPYC).

The basins hold 64.000 of the cell's 64 valence electrons, and fill 127.32 of its 127.32 Å³. An atom's charge is the valence count that the calculation gives it, less the electrons N in its basin. Its radius is that of a sphere of the basin's volume.

The moments are sums of VASP's spin density in soft-edged spheres round the atoms, as large as can be without overlapping (radii Ni 0.88 Å). They miss the spin between the spheres, so they can lie below VASP's projected moments.

| Site | Atoms | Fractional position | Valence | N | Charge (e) | Volume (Å³) | Radius (Å) | Moment in a sphere (μB) |
| --- | --- | --- | --- | --- | --- | --- | --- | --- |
| Ni | 2 | 0.000 0.500 0.000 | 18 | 16.908 | +1.092 | 10.90 | 1.38 | +1.58, -1.58 |
| H | 4 | 0.213 0.830 0.250 | 1 | 0.603 | +0.397 | 3.72 | 0.96 | 0.00, 0.00, 0.00, 0.00 |
| Br | 2 | 0.500 0.272 0.250 | 7 | 7.587 | -0.587 | 30.79 | 1.94 | 0.00, 0.00 |
| N | 2 | 0.000 0.722 0.250 | 5 | 6.298 | -1.298 | 14.54 | 1.51 | 0.00, 0.00 |

For an error bar the charges were found again in r²SCAN+U with lighter settings: 500 eV, a 3×2×2 mesh, a grid of 54×80×90 points and no rVV10.

```
* Integrated atomic properties
# Integrable properties 1 to 4
# Id   cp   ncp   Name  Z   mult     Volume            Pop             Lap          electrons
  1    1    1      H    1   --   2.39107924E+01  5.82427502E-01 -3.00953774E-02  5.80851147E-01
  2    2    1      H    1   --   2.39107924E+01  5.82427502E-01 -3.00953774E-02  5.80851147E-01
  3    3    1      H    1   --   2.39107924E+01  5.82427502E-01 -3.00953774E-02  5.80851147E-01
  4    4    1      H    1   --   2.39107924E+01  5.82427502E-01 -3.00953774E-02  5.80851147E-01
  5    5    2      N    7   --   9.99798812E+01  8.33349888E+00  5.30258054E-02  6.33591938E+00
  6    6    2      N    7   --   9.99798812E+01  8.33349888E+00  5.30258067E-02  6.33591938E+00
  7    7    3      Ni   28  --   7.40712393E+01  6.75981251E+01 -3.09719993E-01  1.69112337E+01
  8    8    3      Ni   28  --   7.40712393E+01  6.75981251E+01 -3.09719993E-01  1.69112337E+01
  9    9    4      Br   35  --   2.07733439E+02  3.45398817E+01  3.16884942E-01  7.59114635E+00
  10   10   4      Br   35  --   2.07733439E+02  3.45398817E+01  3.16884942E-01  7.59114635E+00
------------------------------------------------------------------------------------------------
  Sum                            8.59212289E+02  2.23272721E+02 -2.87724844E-11  6.40000035E+01
```

critic2 took 1.1 s, reading the grids included, with 16 threads (AMD EPYC).

Then they were found with those settings in the hybrid HSE06, with no U.

```
       N       E                     dE             d eps       ncg     rms          rms(c)
DAV:   1    -0.571116294876E+02   -0.57112E+02   -0.67232E-01  2192   0.226E+01    0.501E-01
DAV:   2    -0.571215092226E+02   -0.98797E-02   -0.99515E-02  2408   0.842E+00    0.337E-01
DAV:   3    -0.571216089188E+02   -0.99696E-04   -0.87298E-03  2216   0.356E+00    0.220E-01
DAV:   4    -0.571212319862E+02    0.37693E-03   -0.11028E-03  1348   0.115E+00    0.160E-01
DAV:   5    -0.571209570661E+02    0.27492E-03   -0.48365E-04  1062   0.663E-01    0.115E-01
DAV:   6    -0.571209075276E+02    0.49538E-04   -0.76366E-04  1096   0.621E-01    0.817E-02
DAV:   7    -0.571209335392E+02   -0.26012E-04   -0.46602E-04   954   0.527E-01    0.609E-02
DAV:   8    -0.571209553888E+02   -0.21850E-04   -0.20400E-04   804   0.503E-01    0.469E-02
DAV:   9    -0.571209768917E+02   -0.21503E-04   -0.18317E-04   784   0.468E-01    0.368E-02
DAV:  10    -0.571209991653E+02   -0.22274E-04   -0.18735E-04   776   0.464E-01    0.292E-02
DAV:  11    -0.571210189903E+02   -0.19825E-04   -0.16551E-04   778   0.436E-01    0.237E-02
DAV:  12    -0.571210343172E+02   -0.15327E-04   -0.12618E-04   736   0.408E-01    0.193E-02
DAV:  13    -0.571210464136E+02   -0.12096E-04   -0.10184E-04   724   0.381E-01    0.162E-02
DAV:  14    -0.571210578309E+02   -0.11417E-04   -0.10069E-04   720   0.347E-01
   1 F= -.57121058E+02 E0= -.57121058E+02  d E =-.859645E-45  mag=     0.0000
```

```
* Integrated atomic properties
# Integrable properties 1 to 4
# Id   cp   ncp   Name  Z   mult     Volume            Pop             Lap          electrons
  1    1    1      H    1   --   2.37623595E+01  5.80417361E-01 -3.03166176E-02  5.78845315E-01
  2    2    1      H    1   --   2.37623372E+01  5.80416760E-01 -3.03155565E-02  5.78844817E-01
  3    3    1      H    1   --   2.37623442E+01  5.80416808E-01 -3.03159307E-02  5.78844674E-01
  4    4    1      H    1   --   2.37623663E+01  5.80417355E-01 -3.03169708E-02  5.78845108E-01
  5    5    2      N    7   --   9.99350961E+01  8.33147370E+00  5.32414946E-02  6.33405936E+00
  6    6    2      N    7   --   9.99351388E+01  8.33147477E+00  5.25996655E-02  6.33405994E+00
  7    7    3      Ni   28  --   7.44506899E+01  6.76061361E+01 -3.54048174E-01  1.69201592E+01
  8    8    3      Ni   28  --   7.44527184E+01  6.76064241E+01 -3.54108496E-01  1.69202028E+01
  9    9    4      Br   35  --   2.07694633E+02  3.45371639E+01  3.61793752E-01  7.58807097E+00
  10   10   4      Br   35  --   2.07694605E+02  3.45371646E+01  3.61786834E-01  7.58807124E+00
------------------------------------------------------------------------------------------------
  Sum                            8.59212289E+02  2.23271505E+02 -3.39920925E-10  6.40000035E+01
```

The error bar is the root of the sum of the squares of the two changes in each element's mean. It covers the settings and the choice between these two functionals, and not the choice of how to divide space.

| Element | First run (e) | Lighter settings (e) | HSE06 (e) | ± |
| --- | --- | --- | --- | --- |
| Ni | +1.092 | +1.089 | +1.080 | 0.009 |
| H | +0.397 | +0.419 | +0.421 | 0.022 |
| Br | -0.587 | -0.591 | -0.588 | 0.005 |
| N | -1.298 | -1.336 | -1.334 | 0.038 |

Hirshfeld's rule divides space otherwise. It shares the density at each point among the atoms in proportion to their free, neutral densities, and usually gives smaller charges. Here it was applied to the smooth valence density of the first run.

```
* Integrated atomic properties
# Integrable properties 1 to 4
# Id   cp   ncp   Name  Z   mult     Volume            Pop             Lap          electrons
  1    1    1      H    1   --   4.15672919E+01  9.43735895E-01  1.08508895E+00  9.38597824E-01
  2    2    1      H    1   --   4.15672919E+01  9.43735809E-01  1.08508914E+00  9.38597661E-01
  3    3    1      H    1   --   4.15672919E+01  9.43735796E-01  1.08508909E+00  9.38597636E-01
  4    4    1      H    1   --   4.15672919E+01  9.43735810E-01  1.08508904E+00  9.38597641E-01
  5    5    2      N    7   --   6.49651772E+01  7.33082369E+00 -2.21092932E+00  5.31003068E+00
  6    6    2      N    7   --   6.49651772E+01  7.33082389E+00 -2.21093015E+00  5.31003068E+00
  7    7    3      Ni   28  --   1.15451286E+02  5.19389856E+01  9.20478634E-01  1.77892384E+01
  8    8    3      Ni   28  --   1.15451286E+02  5.19389842E+01  9.20478805E-01  1.77892380E+01
  9    9    4      Br   35  --   1.66055098E+02  3.90174588E+01 -8.79726945E-01  7.02353203E+00
  10   10   4      Br   35  --   1.66055098E+02  3.90174584E+01 -8.79727241E-01  7.02353212E+00
------------------------------------------------------------------------------------------------
  Sum                            8.59212289E+02  2.00349478E+02  6.30067110E-11  6.39999927E+01
```

critic2 took 2.9 s, reading the grids included, with 16 threads (AMD EPYC).

| Element | Valence | Mean N | Hirshfeld charge (e) | Bader charge (e) |
| --- | --- | --- | --- | --- |
| Ni | 18 | 17.789 | +0.211 | +1.092 |
| H | 1 | 0.939 | +0.061 | +0.397 |
| Br | 7 | 7.024 | -0.024 | -0.587 |
| N | 5 | 5.310 | -0.310 | -1.298 |

The nominal charges are oxidation states that were assumed with the composition, and not calculated, so they need not be this structure's. Against them the mean Bader charges are Ni +1.09 for +2 (55%), H +0.40 for +1 (40%), Br -0.59 for -1 (59%) and N -1.30 for -3 (43%).

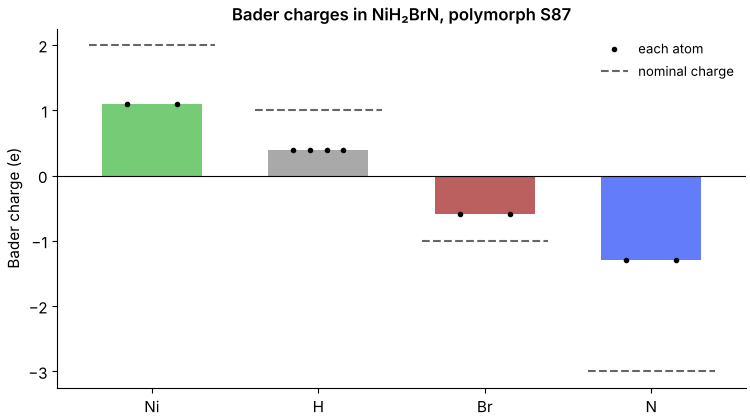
The Bader charge of each atom (dots) and each element's mean (bars), with the assumed nominal charges (dashed).

Neighbours are pairs with no third atom in the sphere that they span, and within 1.2 times either atom's nearest distance, with each distance scaled by the two covalent radii. A contact with under a fifth of the density of the densest one between the same elements is left out, as is one whose line dips twice. Along each pair's straight line the density of all electrons was interpolated, and its least value found. That lies close to the bond critical point of an unbent bond. It is low where closed shells touch, and higher where electrons are shared. Its place divides the distance into two radii.

| Pair | Distance (Å) | In the cell | Least density (e/Å³) | First radius (Å) | Second radius (Å) |
| --- | --- | --- | --- | --- | --- |
| H–N | 1.017 | 4 | 2.303 | 0.25 | 0.76 |
| Ni–N | 1.947 | 4 | 0.711 | 0.93 | 1.01 |
| Ni–Br | 2.722 | 8 | 0.216 | 1.17 | 1.55 |

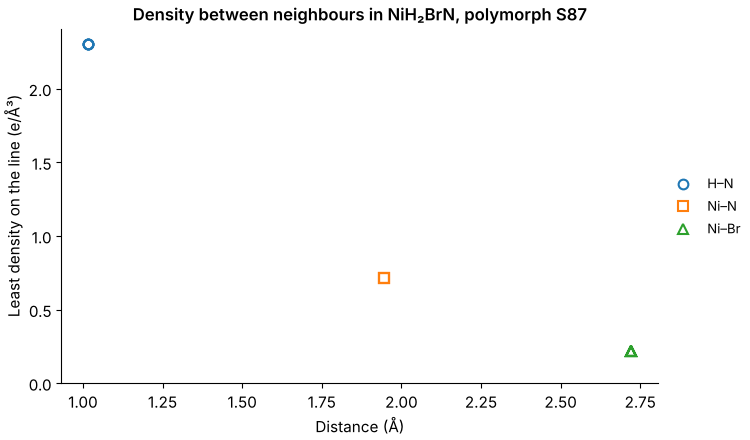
The least electron density on the straight line between each pair of neighbours, against their distance.

This is the density in e/Å³ along the densest contact of each pair of elements, against the share of the way from the first atom to the second.

| Share | H–N, 1.02 Å | Ni–N, 1.95 Å | Ni–Br, 2.72 Å |
| --- | --- | --- | --- |
| 0.15 | 2.43 | 31.3 | 14.4 |
| 0.20 | 2.33 | 17 | 4.67 |
| 0.25 | 2.3 | 7.72 | 1.55 |
| 0.30 | 2.33 | 3.41 | 0.607 |
| 0.35 | 2.4 | 1.64 | 0.312 |
| 0.40 | 2.51 | 0.957 | 0.225 |
| 0.45 | 2.67 | 0.733 | 0.222 |
| 0.50 | 2.86 | 0.724 | 0.267 |
| 0.55 | 3.09 | 0.841 | 0.359 |
| 0.60 | 3.35 | 1.08 | 0.517 |
| 0.65 | 3.66 | 1.45 | 0.763 |
| 0.70 | 4.19 | 1.96 | 1.12 |
| 0.75 | 5.64 | 2.65 | 1.69 |
| 0.80 | 10.8 | 3.48 | 3.5 |
| 0.85 | 29.7 | 4.74 | 14 |

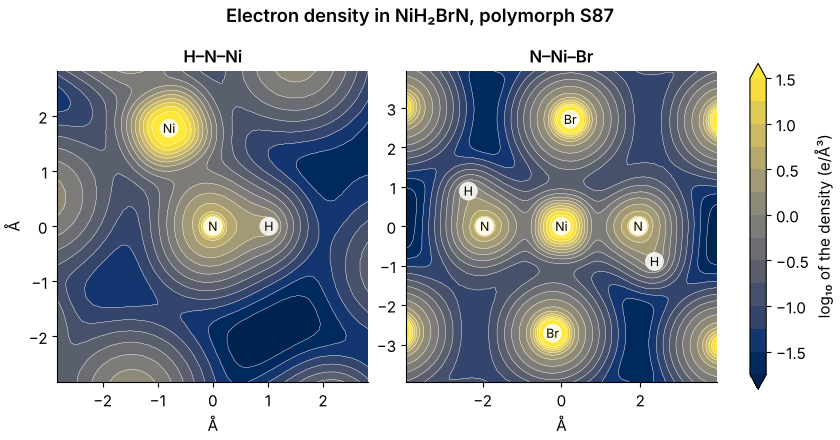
The density of all electrons in planes through H–N–Ni and N–Ni–Br, with contours a quarter of a decade apart. Atoms within 0.35 Å of a plane are labelled.

The electron localisation function, ELF, is near 1 where electrons pair, 0.5 in a uniform gas, and near 0 between closed shells. It was found from the smooth valence orbitals, as the mean of the two spins', on a grid of 24×36×36 points, so it is only qualitative near a nucleus, and means nothing inside the cores. These are its values along the same lines.

| Share | H–N | Ni–N | Ni–Br |
| --- | --- | --- | --- |
| 0.25 | 0.98 | 0.40 | 0.18 |
| 0.30 | 0.97 | 0.25 | 0.12 |
| 0.35 | 0.96 | 0.15 | 0.07 |
| 0.40 | 0.94 | 0.10 | 0.08 |
| 0.45 | 0.92 | 0.13 | 0.22 |
| 0.50 | 0.88 | 0.33 | 0.48 |
| 0.55 | 0.82 | 0.63 | 0.69 |
| 0.60 | 0.74 | 0.83 | 0.82 |
| 0.65 | 0.62 | 0.90 | 0.86 |
| 0.70 | 0.47 | 0.90 | 0.88 |
| 0.75 | 0.32 | 0.86 | 0.86 |

| Pair | Mean ELF where the density is least |
| --- | --- |
| H–N | 0.98 |
| Ni–N | 0.23 |
| Ni–Br | 0.15 |

Its maxima above 0.6 that lie over 0.45 Å from every nucleus mark bonding pairs, lone pairs, or the closed outer shell of an anion or a cation. One this close to a heavy atom can lie inside its core. In a void with almost no density the function is unreliable. Those over 0.5 Å beyond the nearest atom's covalent radius aren't listed. This is the highest beside each site.

| Nearest site | ELF | Fractional position | Distance (Å) | Next nearest | Its distance (Å) |
| --- | --- | --- | --- | --- | --- |
| Br | 0.91 | 0.500 0.139 0.250 | 0.77 | H | 2.09 |
| N | 0.90 | 0.000 0.333 0.667 | 0.58 | H | 1.33 |

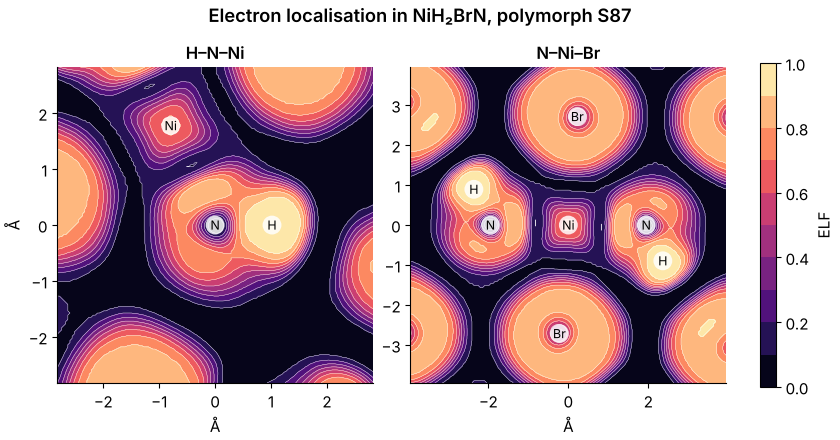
The electron localisation function of the valence electrons in planes through H–N–Ni and N–Ni–Br. Atoms within 0.35 Å of a plane are labelled, and values inside their cores mean nothing. Any specks or ragged edges where the density is low are numerical noise.

VASP averages an electron's electrostatic energy in the smooth density over a small sphere round each nucleus. Between atoms of one element, a lower energy tends to bind the core electrons more tightly. It isn't a core level, which also feels exchange and correlation, and the true shape of the atom's own shells inside its sphere. So calculated core levels can split by more or less. These are VASP's values in eV, with the atoms in order of atomic number.

```
 average (electrostatic) potential at core
       1 -35.7936       2 -35.7936       3 -35.7936       4 -35.7936       5-123.3374
       6-123.3374       7 -91.6146       8 -91.6146       9 -68.0725      10 -68.0725
```

| Site | Energy at the core (eV) | Below the element's mean (eV) | Madelung potential of the Bader charges (V) | Of the nominal charges (V) |
| --- | --- | --- | --- | --- |
| Ni | -91.615 | 0.00 | -10.86 | -21.51 |
| H | -35.794 | 0.00 | -10.52 | -24.63 |
| Br | -68.073 | 0.00 | +5.72 | +9.98 |
| N | -123.337 | 0.00 | +18.42 | +42.24 |

The Madelung potentials are Ewald sums over point charges at the other nuclei. A higher one binds electrons more tightly, but it leaves out the atom's own charge and the shapes of its neighbours, so it need not follow small shifts. Their energy, E = ½ Σ qV, is -4.75 eV per atom with the Bader charges and -22.90 with the nominal ones.

## Thermal expansion and heat capacity of polymorph S87

The phonons here are calculated in the learned interatomic potential that was used for the structure search.

A harmonic crystal doesn't expand. A real one does because its frequencies change with strain, so that straining it can lower the phonons' free energy at the cost of some elastic energy. Two routes are taken. The first expands to first order about the static structure, which gives every direction. The second finds the least of the free energy over several volumes, which also gives the bulk modulus against temperature, but it keeps the static shape of the cell at each volume. Neither includes the change of frequency that the phonons' own amplitudes bring.

### Polymorph S87

The structure (Pmma, 10 atoms) was taken from DFT and relaxed again in the learned potential, since phonons need a structure at rest in the forces that are used. Its volume went from 12.732 to 12.790 Å³ per atom, a change of 0.5%, and the furthest that an atom moved within the cell was 0.036 Å. The conventional cell is then a = 5.878, b = 3.754 and c = 5.796 Å, with α = 90.0°, β = 90.0° and γ = 90.0°.

The force constants come from moving each of the 10 atoms of the primitive cell by ±0.02 Å along three axes, in a supercell of 2570 atoms. On a mesh of 16×10×10 wave vectors, which avoids Γ, the frequencies reach 106.57 THz and average 25.45 THz. The lowest is 0.23 THz, so none is imaginary.

The mesh's modes are spread as follows, per atom of the crystal. Each mode is divided among the elements by their shares of its kinetic energy.

| Frequency (THz) | All | H | N | Ni | Br |
| --- | --- | --- | --- | --- | --- |
| 0.00 to 3.55 | 0.7854 | 0.0083 | 0.0337 | 0.3114 | 0.4320 |
| 3.55 to 7.11 | 0.5371 | 0.0553 | 0.0997 | 0.2184 | 0.1637 |
| 7.11 to 10.66 | 0.0775 | 0.0270 | 0.0459 | 0.0017 | 0.0030 |
| 10.66 to 14.21 | 0.0806 | 0.0142 | 0.0657 | 0.0003 | 0.0004 |
| 14.21 to 17.76 | 0.4149 | 0.1100 | 0.2413 | 0.0628 | 0.0008 |
| 17.76 to 21.32 | 0.1045 | 0.0731 | 0.0287 | 0.0026 | 0.0002 |
| 21.32 to 24.87 | 0.2139 | 0.2034 | 0.0084 | 0.0020 | 0.0000 |
| 24.87 to 28.42 | 0.1861 | 0.1491 | 0.0363 | 0.0008 | 0.0000 |
| 46.19 to 49.74 | 0.2000 | 0.1844 | 0.0155 | 0.0000 | 0.0000 |
| 103.03 to 106.58 | 0.4000 | 0.3752 | 0.0248 | 0.0000 | 0.0000 |

#### Heat capacity and entropy

With x = hν/kT, a mode adds k·x²eˣ/(eˣ − 1)² to the heat capacity, k[x/(eˣ − 1) − ln(1 − e⁻ˣ)] to the entropy, and hν/2 + kT ln(1 − e⁻ˣ) to the free energy. These are averaged over the mesh, and given per atom. The mean square frequency is 1773.02 THz², which corresponds to a Debye temperature of (h/k)·√(5⟨ν²⟩/3) = 2609 K.

| T (K) | Free energy (meV) | Energy (meV) | Entropy (k) | Cv (k) | Cv (J/(g K)) |
| --- | --- | --- | --- | --- | --- |
| 0 | 157.86 | 157.86 | 0.0000 | 0.0000 | 0.0000 |
| 30 | 157.77 | 158.08 | 0.1187 | 0.2882 | 0.0775 |
| 40 | 157.63 | 158.41 | 0.2268 | 0.4701 | 0.1264 |
| 50 | 157.38 | 158.88 | 0.3493 | 0.6294 | 0.1692 |
| 75 | 156.29 | 160.57 | 0.6631 | 0.9133 | 0.2456 |
| 100 | 154.54 | 162.74 | 0.9519 | 1.0914 | 0.2934 |
| 125 | 152.21 | 165.24 | 1.2101 | 1.2234 | 0.3289 |
| 150 | 149.35 | 168.00 | 1.4434 | 1.3366 | 0.3594 |
| 200 | 142.22 | 174.20 | 1.8559 | 1.5352 | 0.4128 |
| 250 | 133.43 | 181.19 | 2.2170 | 1.7023 | 0.4577 |
| 300 | 123.17 | 188.83 | 2.5399 | 1.8392 | 0.4945 |
| 350 | 111.58 | 197.00 | 2.8320 | 1.9501 | 0.5243 |
| 400 | 98.80 | 205.60 | 3.0985 | 2.0406 | 0.5486 |
| 450 | 84.91 | 214.56 | 3.3433 | 2.1152 | 0.5687 |
| 500 | 70.01 | 223.81 | 3.5695 | 2.1776 | 0.5855 |
| 600 | 37.46 | 243.02 | 3.9757 | 2.2767 | 0.6121 |
| 700 | 1.64 | 262.99 | 4.3326 | 2.3536 | 0.6328 |
| 800 | −37.10 | 283.55 | 4.6512 | 2.4171 | 0.6499 |
| 900 | −78.44 | 304.62 | 4.9391 | 2.4719 | 0.6646 |
| 1000 | −122.15 | 326.13 | 5.2021 | 2.5204 | 0.6777 |

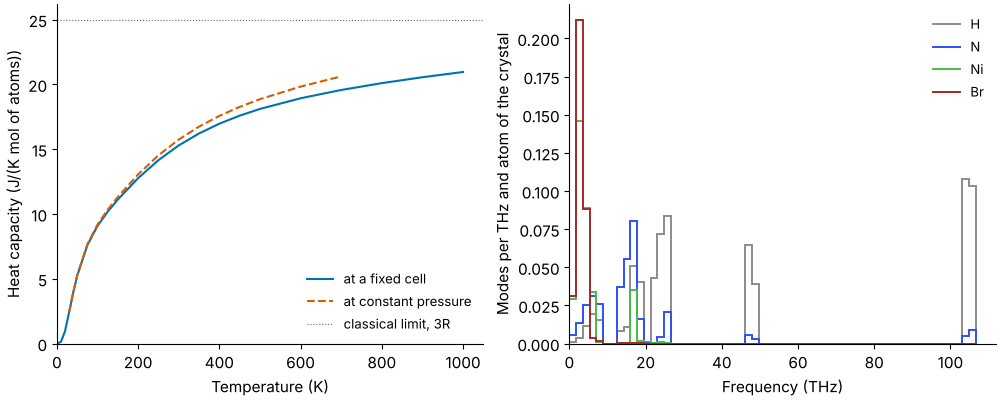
The lattice's heat capacity in S87 (left), and the density of the phonons from which it comes, divided among the elements by their shares of each mode's kinetic energy (right). The curve at constant pressure ends before the strain from warming passes 1.7% in the mean or 3% in one direction.

#### Stiffness

The cell was strained by ±0.6% in each of the six Voigt directions, with shears as engineering strains, and its atoms were relaxed each time. x, y and z are the Cartesian axes in which the conventional cell's unit vectors are a = (1.000, 0.000, 0.000), b = (0.000, 1.000, 0.000), c = (0.000, 0.000, 1.000). Stresses are in GPa, and positive in tension.

| Strain | xx | yy | zz | yz | xz | xy | Energy (meV/atom) | Largest shift (Å) |
| --- | --- | --- | --- | --- | --- | --- | --- | --- |
| +xx | 0.549 | 0.113 | 0.053 | 0.000 | 0.000 | 0.000 | 0.132 | 0.007 |
| −xx | −0.556 | −0.120 | −0.055 | 0.000 | 0.000 | 0.000 | 0.133 | 0.007 |
| +yy | 0.113 | 0.329 | 0.093 | 0.000 | 0.000 | 0.000 | 0.080 | 0.004 |
| −yy | −0.119 | −0.342 | −0.097 | 0.000 | 0.000 | 0.000 | 0.082 | 0.004 |
| +zz | 0.051 | 0.090 | 0.217 | 0.000 | 0.000 | 0.000 | 0.053 | 0.011 |
| −zz | −0.056 | −0.100 | −0.242 | 0.000 | 0.000 | 0.000 | 0.057 | 0.011 |
| +yz | −0.001 | 0.000 | −0.004 | 0.069 | 0.000 | 0.000 | 0.017 | 0.008 |
| −yz | −0.001 | 0.000 | −0.004 | −0.069 | 0.000 | 0.000 | 0.017 | 0.008 |
| +xz | 0.001 | 0.001 | 0.000 | 0.000 | 0.008 | 0.000 | 0.002 | 0.011 |
| −xz | 0.001 | 0.001 | 0.001 | 0.000 | −0.008 | 0.000 | 0.002 | 0.011 |
| +xy | −0.003 | −0.001 | 0.000 | 0.000 | 0.000 | 0.094 | 0.023 | 0.007 |
| −xy | −0.003 | −0.001 | 0.000 | 0.000 | 0.000 | −0.094 | 0.023 | 0.007 |

Each column of the stiffness is the difference between two such stresses over 0.012. So C₁₁ = (0.549 − (−0.556))/0.012 = 92.1 GPa. Making the matrix symmetric and giving it the relaxed structure's symmetry changes no entry by more than 0.1 GPa.

| C (GPa) | xx | yy | zz | yz | xz | xy |
| --- | --- | --- | --- | --- | --- | --- |
| xx | 92.1 | 19.4 | 8.9 | 0.0 | 0.0 | 0.0 |
| yy | 19.4 | 56.0 | 15.8 | 0.0 | 0.0 | 0.0 |
| zz | 8.9 | 15.8 | 38.3 | 0.0 | 0.0 | 0.0 |
| yz | 0.0 | 0.0 | 0.0 | 11.5 | 0.0 | 0.0 |
| xz | 0.0 | 0.0 | 0.0 | 0.0 | 1.4 | 0.0 |
| xy | 0.0 | 0.0 | 0.0 | 0.0 | 0.0 | 15.7 |

Its least eigenvalue is 1.4 GPa, so it resists every strain. Its inverse is the compliance S, and one over the sum of S's upper left nine entries is the static bulk modulus under even pressure, 27.0 GPa.

#### Grüneisen parameters

The force constants were calculated again in each of the twelve strained cells. A mode with eigenvector e and angular frequency ω then has γᵢ = −⟨e|∂D/∂εᵢ|e⟩/(2ω²) = −∂ln ω/∂εᵢ, where D is the dynamical matrix, and its volume parameter is the mean of γ along x, y and z. The optical modes at Γ are these. Each tensor is given the relaxed structure's symmetry, since a supercell can have less. Modes within 0.005 THz share their mean. No separate long-range electric term is added to the phonons, so the splitting of longitudinal from transverse optical modes is missing at Γ and rough near it.

| Mode | THz | Mostly | γ xx | γ yy | γ zz | γ volume |
| --- | --- | --- | --- | --- | --- | --- |
| 4 | 1.86 | Ni 98% | 0.34 | 6.83 | 1.00 | 2.73 |
| 5 | 2.07 | Ni 81% | 8.00 | 7.91 | 2.79 | 6.23 |
| 6 | 2.88 | Br 99% | 3.34 | 1.32 | 0.43 | 1.70 |
| 7 | 3.01 | Br 99% | 2.87 | 2.33 | 1.33 | 2.17 |
| 8 | 3.12 | Ni 59% | 4.44 | 4.77 | 0.87 | 3.36 |
| 9 | 3.43 | Br 99% | 0.85 | 0.96 | 1.13 | 0.98 |
| 10 | 4.03 | N 59% | 0.94 | −4.24 | 0.68 | −0.87 |
| 11 | 4.07 | Ni 51% | 1.87 | 1.02 | −0.37 | 0.84 |
| 12 | 4.91 | Br 48% | 0.31 | 1.69 | 1.19 | 1.06 |
| 13 | 5.57 | N 45% | 1.02 | −1.91 | −0.66 | −0.52 |
| 14 | 7.10 | Ni 91% | 0.37 | 0.43 | 0.23 | 0.34 |
| 15 | 14.08 | N 83% | 0.00 | 0.01 | 0.08 | 0.03 |
| 16 | 14.29 | N 87% | 0.84 | 0.12 | 0.45 | 0.47 |
| 17 | 16.27 | H 65% | 0.81 | −0.97 | 0.54 | 0.13 |
| 18 | 16.28 | N 51% | 0.40 | −0.07 | 0.24 | 0.19 |
| 19 | 17.50 | N 62% | 0.78 | 0.03 | 0.34 | 0.38 |
| 20 | 17.64 | H 59% | 0.72 | −0.79 | 0.23 | 0.05 |
| 21 | 21.85 | H 100% | −1.05 | −0.93 | 0.22 | −0.59 |
| 22 | 23.21 | H 98% | −0.77 | −0.85 | 0.25 | −0.46 |
| 23 | 25.54 | H 76% | −0.99 | −0.12 | 0.09 | −0.34 |
| 24 | 26.15 | H 84% | −0.77 | −0.04 | 0.20 | −0.20 |
| 25 | 48.64 | H 93% | 0.03 | 0.16 | 0.05 | 0.08 |
| 26 | 48.72 | H 93% | 0.03 | 0.14 | 0.00 | 0.06 |
| 27 | 104.49 | H 96% | 0.08 | 0.09 | 0.03 | 0.07 |
| 28 | 104.51 | H 96% | 0.09 | 0.10 | 0.04 | 0.07 |
| 29 | 106.22 | H 92% | 0.11 | 0.05 | 0.02 | 0.06 |
| 30 | 106.23 | H 92% | 0.11 | 0.05 | 0.03 | 0.06 |

Over the whole mesh, with the branches numbered by frequency at each wave vector:

| Branch | Range (THz) | Mean γ | Its standard deviation | Heat capacity at 300 K (k) | Mostly |
| --- | --- | --- | --- | --- | --- |
| 1 | 0.23 to 2.46 | 1.56 | 1.16 | 0.994 | Br 46% |
| 2 | 0.34 to 2.53 | 1.87 | 0.80 | 0.993 | Br 49% |
| 3 | 0.49 to 2.73 | 2.64 | 1.02 | 0.990 | Ni 65% |
| 4 | 1.77 to 2.81 | 2.34 | 0.81 | 0.988 | Ni 48% |
| 5 | 2.13 to 2.99 | 2.73 | 1.17 | 0.986 | Ni 49% |
| 6 | 2.61 to 3.14 | 1.84 | 0.63 | 0.983 | Br 73% |
| 7 | 3.00 to 3.62 | 2.09 | 0.63 | 0.977 | Br 79% |
| 8 | 3.09 to 3.68 | 2.27 | 0.71 | 0.976 | Br 72% |
| 9 | 3.35 to 4.41 | 1.34 | 0.62 | 0.969 | Ni 48% |
| 10 | 3.68 to 4.61 | 1.17 | 0.44 | 0.965 | Br 53% |
| 11 | 3.95 to 4.81 | 0.97 | 0.61 | 0.960 | Ni 41% |
| 12 | 4.48 to 6.33 | 0.41 | 0.28 | 0.941 | Ni 56% |
| 13 | 4.99 to 7.83 | 0.40 | 0.48 | 0.914 | N 51% |
| 14 | 5.10 to 8.52 | 0.46 | 0.26 | 0.898 | N 43% |
| 15 | 13.86 to 14.63 | 0.04 | 0.06 | 0.663 | N 79% |
| 16 | 14.13 to 14.64 | 0.36 | 0.09 | 0.657 | N 85% |
| 17 | 16.04 to 16.65 | 0.18 | 0.07 | 0.584 | N 51% |
| 18 | 16.29 to 17.16 | 0.24 | 0.10 | 0.568 | N 50% |
| 19 | 16.82 to 18.56 | 0.26 | 0.08 | 0.537 | H 49% |
| 20 | 16.87 to 19.75 | 0.14 | 0.06 | 0.515 | H 64% |
| 21 | 21.87 to 24.64 | −0.43 | 0.07 | 0.359 | H 97% |
| 22 | 22.60 to 24.72 | −0.42 | 0.05 | 0.342 | H 94% |
| 23 | 24.51 to 26.21 | −0.32 | 0.03 | 0.295 | H 81% |
| 24 | 24.99 to 26.46 | −0.27 | 0.03 | 0.282 | H 80% |
| 25 | 46.61 to 48.68 | 0.02 | 0.03 | 0.029 | H 92% |
| 26 | 46.70 to 48.96 | 0.02 | 0.04 | 0.028 | H 92% |
| 27 | 104.20 to 104.50 | 0.07 | 0.00 | 0.000 | H 96% |
| 28 | 104.21 to 104.53 | 0.07 | 0.00 | 0.000 | H 96% |
| 29 | 106.22 to 106.56 | 0.07 | 0.00 | 0.000 | H 92% |
| 30 | 106.23 to 106.57 | 0.07 | 0.00 | 0.000 | H 92% |

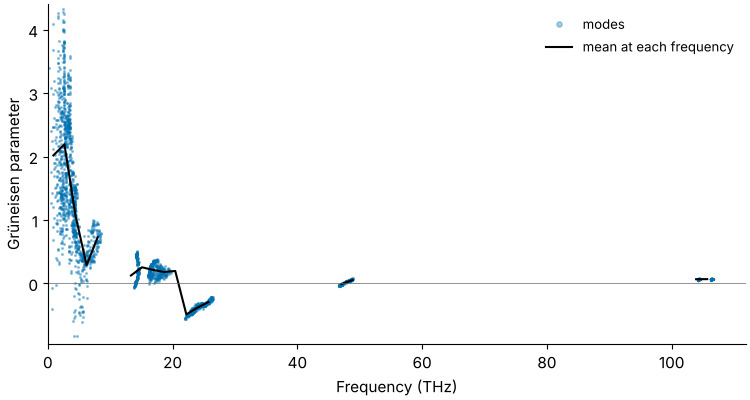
The volume Grüneisen parameters of 2,500 modes of S87 picked at random from the mesh, of which 15 lie outside the plot. A positive one softens as the crystal swells. Modes with a negative one hold 10.8% of the heat capacity at 300 K.

#### Expansion to first order

Warming at a fixed cell builds up a thermal pressure, positive in compression, whose slope with temperature is Σ c·γᵢ/V over the modes, where c is a mode's heat capacity. Letting the cell yield turns that into α = S·Σ c·γ/V. At 300 K, Cv = 1.8392 k per atom and V = 12.790 Å³ per atom, so Cv/V = 1.9854 MPa/K.

| Direction | γ, weighted by heat capacity | Thermal pressure's slope (MPa/K) | α (10⁻⁶/K) |
| --- | --- | --- | --- |
| xx | 1.321 | 2.623 | 18.09 |
| yy | 1.476 | 2.930 | 40.79 |
| zz | 0.767 | 1.523 | 18.69 |
| yz | 0.000 | 0.000 | 0.00 |
| xz | 0.000 | 0.000 | 0.00 |
| xy | 0.000 | 0.000 | 0.00 |

The first three add up to a volume coefficient of 77.6×10⁻⁶/K, and the shears are engineering strains. The tensor's principal values are 18.1, 18.7, 40.8×10⁻⁶/K. Zero-point motion alone swells the static cell by 0.82% in volume. The heat capacity at constant pressure adds T·V·α·C·α, which is 0.0543 k per atom at 300 K.

| T (K) | γ = αBV/Cv | α along a (10⁻⁶/K) | along b | along c | α volume | Volume over the static one (%) | Cp (J/(K mol of atoms)) |
| --- | --- | --- | --- | --- | --- | --- | --- |
| 30 | 1.920 | 3.58 | 11.18 | 7.37 | 22.13 | 0.840 | 2.399 |
| 40 | 1.817 | 6.40 | 18.28 | 9.49 | 34.16 | 0.868 | 3.920 |
| 50 | 1.731 | 8.75 | 23.96 | 10.86 | 43.56 | 0.907 | 5.257 |
| 75 | 1.584 | 12.44 | 32.87 | 12.55 | 57.86 | 1.036 | 7.658 |
| 100 | 1.491 | 14.33 | 37.45 | 13.30 | 65.08 | 1.191 | 9.185 |
| 125 | 1.414 | 15.48 | 39.84 | 13.89 | 69.21 | 1.359 | 10.330 |
| 150 | 1.344 | 16.29 | 41.02 | 14.54 | 71.85 | 1.535 | 11.316 |
| 200 | 1.221 | 17.32 | 41.63 | 16.01 | 74.96 | 1.903 | 13.055 |
| 250 | 1.125 | 17.85 | 41.32 | 17.45 | 76.62 | 2.283 | 14.526 |
| 300 | 1.054 | 18.09 | 40.79 | 18.69 | 77.57 | 2.668 | 15.743 |
| 350 | 1.002 | 18.18 | 40.26 | 19.70 | 78.14 | 3.058 | 16.742 |
| 400 | 0.962 | 18.19 | 39.81 | 20.50 | 78.51 | 3.449 | 17.570 |
| 450 | 0.931 | 18.17 | 39.44 | 21.14 | 78.76 | 3.843 | 18.265 |
| 500 | 0.906 | 18.14 | 39.14 | 21.65 | 78.93 | 4.237 | 18.858 |
| 600 | 0.869 | 18.08 | 38.70 | 22.38 | 79.16 | 5.027 | 19.830 |
| 700 | 0.843 | 18.02 | 38.41 | 22.88 | 79.31 | 5.820 | 20.618 |

Under 30 K the mesh is too coarse for the few modes that count. By 800 K the strain from warming has passed 1.7% in the mean or 3% in one direction, and a theory of first order gives no value.

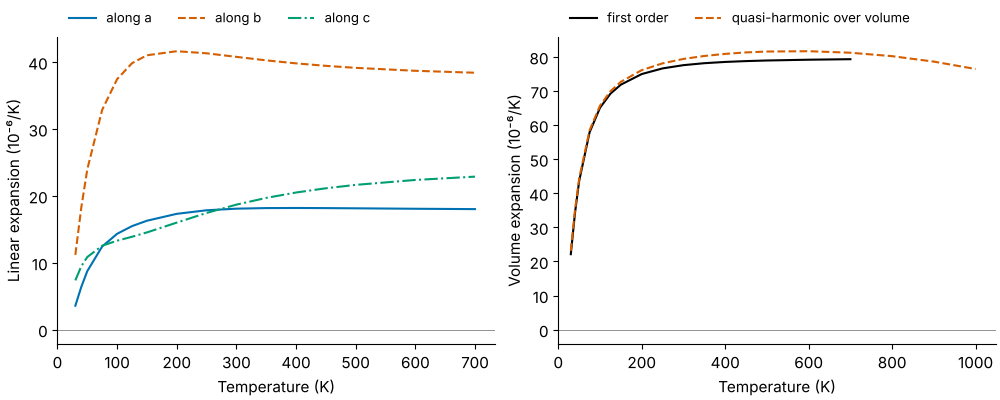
The coefficients of thermal expansion of S87, along the conventional cell's axes to first order (left) and of its volume (right). The first-order curves end before the strain from warming passes 1.7% in the mean or 3% in one direction. The quasi-harmonic curve ends where its least free energy leaves the volumes in the fit, or at 1,000 K.

#### The quasi-harmonic approximation over volume

At each of these volumes the cell's shape and the atoms were relaxed in the static potential, and the phonons were calculated again. Energies are in meV per atom, the static one being measured from the static minimum.

| Change (%) | Volume (Å³/atom) | Static energy | Static pressure (GPa) | Lowest mode (THz) | Mean (THz) | Phonons' free energy at 0 K | 300 K | 600 K | 900 K | In the fit |
| --- | --- | --- | --- | --- | --- | --- | --- | --- | --- | --- |
| −3.5 | 12.342 | 1.48 | 1.121 | 0.25 | 25.553 | 158.52 | 125.23 | 41.34 | −72.74 | yes |
| −2.0 | 12.534 | 0.46 | 0.597 | 0.25 | 25.506 | 158.23 | 124.34 | 39.67 | −75.20 | yes |
| −1.0 | 12.662 | 0.11 | 0.284 | 0.24 | 25.476 | 158.04 | 123.75 | 38.57 | −76.82 | yes |
| 0.0 | 12.790 | 0.00 | 0.000 | 0.24 | 25.447 | 157.86 | 123.17 | 37.47 | −78.44 | yes |
| 1.0 | 12.917 | 0.10 | −0.256 | 0.23 | 25.419 | 157.68 | 122.59 | 36.39 | −80.03 | yes |
| 2.0 | 13.045 | 0.40 | −0.485 | 0.23 | 25.392 | 157.52 | 122.05 | 35.36 | −81.54 | yes |
| 3.5 | 13.237 | 1.16 | −0.778 | 0.21 | 25.356 | 157.30 | 121.28 | 33.91 | −83.68 | yes |
| 5.0 | 13.429 | 2.24 | −1.016 | 0.19 | 25.323 | 157.09 | 120.58 | 32.58 | −85.65 | yes |
| 7.0 | 13.685 | 4.06 | −1.252 | 0.17 | 25.284 | 156.85 | 119.73 | 30.97 | −88.03 | yes |
| 9.5 | 14.005 | 6.76 | −1.423 | 0.13 | 25.246 | 156.62 | 118.89 | 29.38 | −90.39 | yes |

The static energy is fitted by a third-order Birch–Murnaghan curve, which gives the calculated pressures within 0.03 GPa, and the phonons' free energy by a parabola, which misses it at 300 K by at most 0.047 meV per atom. Their sum F is least at the equilibrium volume. There B = V·∂²F/∂V², α = (∂s/∂V)/B with s the entropy, and Cp = Cv + T·V·B·α².

| T (K) | Volume (Å³/atom) | B (GPa) | α volume (10⁻⁶/K) | The same to first order | Cp (J/(K mol of atoms)) |
| --- | --- | --- | --- | --- | --- |
| 0 | 12.8906 | 25.9 | 0.0 | 0.0 | 0.000 |
| 50 | 12.9026 | 25.7 | 44.3 | 43.6 | 5.328 |
| 75 | 12.9192 | 25.4 | 58.4 | 57.9 | 7.704 |
| 100 | 12.9396 | 25.2 | 65.7 | 65.1 | 9.208 |
| 125 | 12.9616 | 24.9 | 69.9 | 69.2 | 10.333 |
| 150 | 12.9845 | 24.6 | 72.7 | 71.8 | 11.304 |
| 200 | 13.0331 | 24.1 | 76.1 | 75.0 | 13.016 |
| 250 | 13.0834 | 23.5 | 78.1 | 76.6 | 14.465 |
| 300 | 13.1354 | 23.0 | 79.4 | 77.6 | 15.660 |
| 350 | 13.1878 | 22.5 | 80.3 | 78.1 | 16.638 |
| 400 | 13.2410 | 22.0 | 80.9 | 78.5 | 17.444 |
| 450 | 13.2950 | 21.5 | 81.3 | 78.8 | 18.116 |
| 500 | 13.3490 | 21.1 | 81.6 | 78.9 | 18.684 |
| 600 | 13.4584 | 20.2 | 81.7 | 79.2 | 19.600 |
| 700 | 13.5685 | 19.5 | 81.2 | 79.3 | 20.318 |
| 800 | 13.6787 | 18.9 | 80.2 | none | 20.910 |
| 900 | 13.7876 | 18.3 | 78.6 | none | 21.414 |
| 1000 | 13.8952 | 17.9 | 76.4 | none | 21.848 |

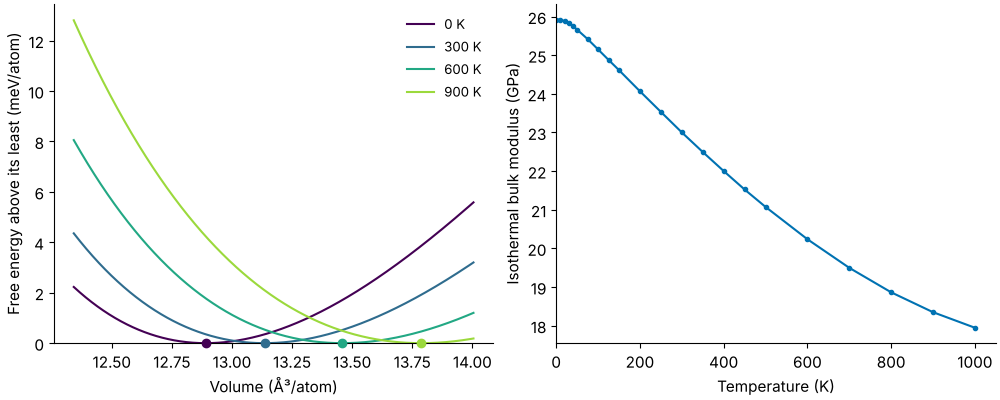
The fitted quasi-harmonic free energy of S87 against volume, each curve measured from its own lowest value, with a dot on each minimum that lies inside the range (left). The bulk modulus is the curvature at the minimum (right).

#### Error bars

The first-order calculation was repeated with a supercell of 1170 atoms, a mesh of 12×8×8 and strains of ±1.0%. Its lowest mode is 0.30 THz. At 300 K the two runs give the following.

| Run | α along a (10⁻⁶/K) | along b | along c | α volume | γ = αBV/Cv | Static B (GPa) | Cp (J/(K mol of atoms)) | Entropy (J/(K mol of atoms)) |
| --- | --- | --- | --- | --- | --- | --- | --- | --- |
| Main | 18.09 | 40.79 | 18.69 | 77.57 | 1.05 | 26.99 | 15.74 | 21.12 |
| Repeated | 18.17 | 40.45 | 18.62 | 77.23 | 1.05 | 27.03 | 15.74 | 21.12 |

The fit over volume was repeated without an outer volume.

| Fit | B (GPa) | α volume (10⁻⁶/K) |
| --- | --- | --- |
| All volumes | 23.00 | 79.39 |
| Without the smallest | 23.42 | 78.75 |
| Without the largest | 22.65 | 81.63 |

| Value | Source | Arithmetic | Change |
| --- | --- | --- | --- |
| Volume expansion, first order (10⁻⁶/K) | supercell, mesh and strain | 77.23 − 77.57 | −0.34 |
| Volume expansion, first order (10⁻⁶/K) | the two theories | 79.39 − 77.57 | 1.82 |
| Volume expansion, quasi-harmonic over volume (10⁻⁶/K) | the two theories | 77.57 − 79.39 | −1.82 |
| Volume expansion, quasi-harmonic over volume (10⁻⁶/K) | the fit's range | 81.63 − 79.39 | 2.24 |
| Grüneisen parameter, αBV/Cv | supercell, mesh and strain | 1.05 − 1.05 | 0.00 |
| Grüneisen parameter, αBV/Cv | the two theories | 1.82 × 0.0136, which is BV/Cv in 10⁶ K | 0.02 |
| Cp (J/(K mol of atoms)) | supercell, mesh and strain | 15.74 − 15.74 | 0.00 |
| Cp (J/(K mol of atoms)) | the expansion's bar | 2 × 1.85/77.57 × 0.45, which is Cp − Cv | 0.02 |
| Vibrational entropy (J/(K mol of atoms)) | supercell, mesh and strain | 21.12 − 21.12 | 0.00 |
| Static bulk modulus (GPa) | supercell, mesh and strain | 27.03 − 26.99 | 0.04 |
| Bulk modulus, quasi-harmonic over volume (GPa) | the fit's range | 23.42 − 23.00 | 0.42 |

A value's bar is the root of the sum of the squares of its changes, and at least one in the last place that is printed.

### The polymorph's values

| At 300 K | Value | Error bar | The bar covers |
| --- | --- | --- | --- |
| Volume expansion, first order (10⁻⁶/K) | 77.6 | ±1.9 | supercell, mesh and strain; the two theories |
| Volume expansion, quasi-harmonic over volume (10⁻⁶/K) | 79.4 | ±2.9 | the two theories; the fit's range |
| Grüneisen parameter, αBV/Cv | 1.05 | ±0.02 | supercell, mesh and strain; the two theories |
| Cp (J/(K mol of atoms)) | 15.74 | ±0.02 | supercell, mesh and strain; the expansion's bar |
| Vibrational entropy (J/(K mol of atoms)) | 21.12 | ±0.01 | supercell, mesh and strain |
| Static bulk modulus (GPa) | 27.0 | ±0.1 | supercell, mesh and strain |
| Bulk modulus, quasi-harmonic over volume (GPa) | 23.0 | ±0.4 | the fit's range |
| Cp (J/(g K)) | 0.509 | ±0.001 | supercell, mesh and strain; the expansion's bar |
| Debye temperature of the hot limit, from the mean square frequency (K) | 2609 | not calculated | nothing |

The linear expansion of S87 at 300 K, to first order and in 10⁻⁶/K, is:

| Run | Along a | Along b | Along c | Least principal value | Middle | Greatest |
| --- | --- | --- | --- | --- | --- | --- |
| Main | 18.1 | 40.8 | 18.7 | 18.1 | 18.7 | 40.8 |
| Repeated with other settings | 18.2 | 40.4 | 18.6 | 18.2 | 18.6 | 40.4 |

As a test, six supercells were drawn from the harmonic phonons' own distribution of displacements, with zero-point motion. This is the rms force that the harmonic constants miss in them, as a share of the whole, at the first of 100, 300 and 600 K where it passes 40%. The test's supercell is smaller than the phonons', and has harmonic constants of its own. A large share need not shift an element's mean frequency much.

| T (K) | All atoms of S87 | H | N | Ni | Br |
| --- | --- | --- | --- | --- | --- |
| 100 | 45% | 45% | 46% | 21% | 31% |

No bar covers anharmonicity beyond the quasi-harmonic level or the functional's error. The potential has no spins, so magnetic order, its heat capacity and its coupling to the lattice are left out. In S87 45% of the rms force at 100 K isn't harmonic, so its values at that temperature and above are rough. No separate long-range electric term is added to the phonons, so the splitting of longitudinal from transverse optical modes is missing at Γ and rough near it. Values above room temperature assume that the phase survives.

## Thermal conductivity of the lattice of polymorph S87

The phonons here are calculated in the learned interatomic potential that was used for the structure search.

Phonons carry heat in two ways. Each mode travels as a particle until it is scattered, which gives κ = Σ c·v·v·τ/V from its heat capacity c, group velocity v and lifetime τ. Where branches lie closer together than their widths, heat also passes between them like a wave. That second part, the coherence, comes from the terms of the Green–Kubo formula that join two different branches at one wave vector, each weighted by a Lorentzian of their difference in frequency with the sum of their widths. It is negligible in simple crystals, but its share grows with temperature, and it can dominate in large or soft cells. Both need the modes' widths, and so the cubic part of the energy.

### Polymorph S87

The structure (10 atoms in the primitive cell) is at rest in the potential, and its harmonic constants come from a supercell of 2570 atoms.

#### How anharmonic it is

Six supercells were drawn at each temperature from the harmonic phonons' own distribution of displacements, with zero-point motion and without modes under 0.3 THz. The measure is the rms of the force that the harmonic constants miss, over the rms of the whole force. The test's supercell is smaller than the phonons', and has harmonic constants of its own. Perturbation theory is taken here to be rough where that passes 0.4.

| T (K) | All atoms | H | N | Ni | Br |
| --- | --- | --- | --- | --- | --- |
| 100 | 0.450 | 0.454 | 0.456 | 0.214 | 0.308 |
| 300 | 0.482 | 0.494 | 0.478 | 0.344 | 0.495 |
| 600 | 0.598 | 0.617 | 0.584 | 0.512 | 0.650 |

#### Third-order force constants

Each atom of the primitive cell was moved by ±0.03 Å along each axis, together with each atom within 5.03 Å of it, in a supercell of 130 atoms. That took 14,472 supercells. From the force F on a third atom, Φ = −[F(+,+) − F(+,−) − F(−,+) + F(−,−)]/(4h²), where h is the step. The constants were kept for the 7,864 ordered sets of three atoms, the first in the primitive cell, that all lie within that range of one another. They should not depend on the order of the three, and averaging over the orders changed them by 0.20%. They should also sum to zero over any one atom, since moving the whole crystal costs nothing. The cut-off breaks that rule slightly, and restoring it changed them by 0.15%.

#### Widths

A mode decays into two others, or merges with one, at a rate given by the golden rule, and its width is that rate over 2π. The sum runs over a mesh of 936 wave vectors, of which 175 are distinct, with tetrahedra for the conservation of energy. Natural isotopes add a width that doesn't depend on temperature. Widths here are full widths in THz, and a lifetime is τ = 1/(2π × width). These are the optical modes at Γ. The rule fails for a mode that is wider than its frequency, and overstates the isotopes' width in a flat branch. No separate long-range electric term is added to the phonons, so the splitting of longitudinal from transverse optical modes is missing at Γ and rough near it.

| Mode | THz | Width at 100 K | 300 K | 600 K | From isotopes | Lifetime at 300 K (ps) |
| --- | --- | --- | --- | --- | --- | --- |
| 4 | 1.86 | 0.0574 | 0.1995 | 0.4052 | 0.0012 | 0.793 |
| 5 | 2.07 | 0.1100 | 0.3741 | 0.7579 | 0.0006 | 0.425 |
| 6 | 2.88 | 0.0184 | 0.0645 | 0.1311 | 0.0062 | 2.25 |
| 7 | 3.01 | 0.0350 | 0.1182 | 0.2400 | 0.0004 | 1.34 |
| 8 | 3.12 | 0.0942 | 0.2940 | 0.5913 | 0.0017 | 0.538 |
| 9 | 3.43 | 0.0734 | 0.2111 | 0.4205 | 0.0012 | 0.750 |
| 10 | 4.03 | 0.0245 | 0.0765 | 0.1540 | 0.0000 | 2.08 |
| 11 | 4.07 | 0.0197 | 0.0655 | 0.1330 | 0.0013 | 2.38 |
| 12 | 4.91 | 0.1205 | 0.3315 | 0.6573 | 0.0016 | 0.478 |
| 13 | 5.57 | 0.0560 | 0.1569 | 0.3144 | 0.0003 | 1.01 |
| 14 | 7.10 | 0.1109 | 0.2783 | 0.5467 | 0.0000 | 0.572 |
| 15 | 14.08 | 0.0165 | 0.0809 | 0.1738 | 0.0038 | 1.88 |
| 16 | 14.29 | 0.0335 | 0.0856 | 0.1702 | 0.0072 | 1.72 |
| 17 | 16.27 | 0.0124 | 0.0446 | 0.0929 | 0.0039 | 3.28 |
| 18 | 16.28 | 0.0193 | 0.0913 | 0.2037 | 0.0214 | 1.41 |
| 19 | 17.50 | 0.1444 | 0.2946 | 0.5530 | 0.0167 | 0.511 |
| 20 | 17.64 | 0.0157 | 0.0369 | 0.0719 | 0.0064 | 3.67 |
| 21 | 21.85 | 0.1205 | 0.3781 | 1.1579 | 0.0000 | 0.421 |
| 22 | 23.21 | 0.0602 | 0.2502 | 0.9685 | 0.0252 | 0.578 |
| 23 | 25.54 | 0.0199 | 0.0549 | 0.1524 | 0.0254 | 1.98 |
| 24 | 26.15 | 0.0370 | 0.0817 | 0.1670 | 0.0324 | 1.40 |
| 25 | 48.64 | 5.1519 | 5.3696 | 6.8777 | 0.1825 | 0.0287 |
| 26 | 48.72 | 4.5235 | 4.7145 | 6.0367 | 0.0571 | 0.0334 |
| 27 | 104.49 | 0.0148 | 0.0626 | 0.1358 | the rule fails | none |
| 28 | 104.51 | 0.0142 | 0.0597 | 0.1294 | the rule fails | none |
| 29 | 106.22 | 0.0183 | 0.0418 | 0.0777 | 0.0000 | 3.81 |
| 30 | 106.23 | 0.0189 | 0.0431 | 0.0801 | 2.6605 | 0.0589 |

Over the whole mesh at 300 K, with the branches numbered by frequency and the means weighted by heat capacity:

| Branch | Mean THz | Heat capacity (kJ/(m³ K)) | Mean speed (km/s) | Mean width (THz) | Particle conductivity (mW/(m K)) |
| --- | --- | --- | --- | --- | --- |
| 1 | 1.63 | 107.2 | 1.477 | 0.0960 | 376.0 |
| 2 | 1.80 | 107.0 | 1.428 | 0.0840 | 447.4 |
| 3 | 2.14 | 106.8 | 1.035 | 0.1608 | 272.7 |
| 4 | 2.35 | 106.7 | 1.020 | 0.1516 | 115.1 |
| 5 | 2.61 | 106.4 | 0.862 | 0.1510 | 56.3 |
| 6 | 2.87 | 106.1 | 0.622 | 0.0899 | 35.9 |
| 7 | 3.27 | 105.5 | 0.640 | 0.1396 | 40.3 |
| 8 | 3.40 | 105.3 | 0.699 | 0.2126 | 27.9 |
| 9 | 3.82 | 104.6 | 1.059 | 0.2806 | 36.0 |
| 10 | 4.09 | 104.2 | 0.864 | 0.2859 | 18.7 |
| 11 | 4.42 | 103.6 | 0.944 | 0.4100 | 30.2 |
| 12 | 5.29 | 101.7 | 2.174 | 0.2431 | 155.8 |
| 13 | 6.47 | 98.7 | 2.171 | 0.1554 | 196.5 |
| 14 | 7.07 | 97.0 | 2.415 | 0.2237 | 211.1 |
| 15 | 14.18 | 71.5 | 0.612 | 0.1095 | 17.0 |
| 16 | 14.32 | 71.0 | 0.388 | 0.1391 | 5.7 |
| 17 | 16.31 | 63.0 | 0.515 | 0.0881 | 12.2 |
| 18 | 16.74 | 61.3 | 0.747 | 0.1404 | 19.1 |
| 19 | 17.61 | 57.9 | 1.073 | 0.1115 | 47.9 |
| 20 | 18.18 | 55.6 | 1.805 | 0.0935 | 123.7 |
| 21 | 23.00 | 38.7 | 1.757 | 0.3982 | 17.6 |
| 22 | 23.60 | 36.9 | 1.478 | 0.3399 | 13.3 |
| 23 | 25.35 | 31.8 | 1.236 | 0.2102 | 15.4 |
| 24 | 25.85 | 30.5 | 1.013 | 0.2042 | 8.6 |
| 25 | 47.59 | 3.1 | 1.529 | 6.4377 | 0.1 |
| 26 | 47.66 | 3.1 | 1.550 | 6.5631 | 0.1 |
| 27 | 104.34 | 0.0 | 0.220 | the rule fails | 0.0 |
| 28 | 104.35 | 0.0 | 0.228 | the rule fails | 0.0 |
| 29 | 106.39 | 0.0 | 0.244 | 3.1014 | 0.0 |
| 30 | 106.40 | 0.0 | 0.246 | 2.9230 | 0.0 |

The heat capacity comes to 1.99 MJ/(m³ K), and the last column to 2.30 W/(m K). The mean mode moves at 1.16 km/s and has a width of 0.20 THz, against a mean spacing between branches of 106.57/30 = 3.6 THz. Weighted by the particle conductivity, the median speed is 2.24 km/s, the median lifetime 2.2 ps and the median mean free path 4.4 nm.

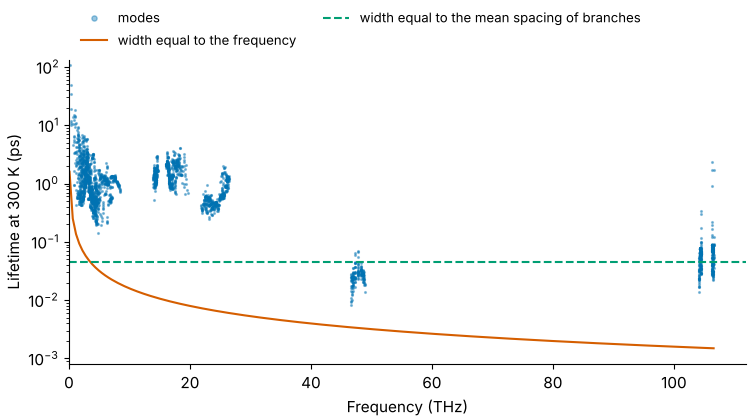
The lifetimes at 300 K of 2,500 modes of S87, picked at random from the mesh's distinct wave vectors. Modes below the dashed line overlap their neighbours, as do some above it where branches crowd. Below the solid line a mode would hardly oscillate, and none of those drawn lies there. The short lifetimes in flat branches from 104.5 THz up are probably artefacts of the rule for isotopes, which fails there.

#### The conductivity

Conductivities are in W/(m K). x, y and z are the Cartesian axes in which the conventional cell's unit vectors are a = (1.000, 0.000, 0.000), b = (0.000, 1.000, 0.000), c = (0.000, 0.000, 1.000).

| T (K) | xx | yy | zz | yz | xz | xy | Mean as particles | Mean between branches | Mean in total | Width ÷ frequency, capped at 100%, mean by heat capacity |
| --- | --- | --- | --- | --- | --- | --- | --- | --- | --- | --- |
| 50 | 16.397 | 12.692 | 5.084 | 0.000 | 0.000 | 0.000 | 11.162 | 0.230 | 11.391 | 0.8% |
| 100 | 7.937 | 7.339 | 2.134 | 0.000 | 0.000 | 0.000 | 5.524 | 0.280 | 5.804 | 1.8% |
| 150 | 5.622 | 5.737 | 1.407 | 0.000 | 0.000 | 0.000 | 3.974 | 0.282 | 4.256 | 2.6% |
| 200 | 4.482 | 4.815 | 1.086 | 0.000 | 0.000 | 0.000 | 3.177 | 0.284 | 3.461 | 3.2% |
| 300 | 3.281 | 3.709 | 0.790 | 0.000 | 0.000 | 0.000 | 2.301 | 0.293 | 2.593 | 4.4% |
| 400 | 2.617 | 3.041 | 0.652 | 0.000 | 0.000 | 0.000 | 1.799 | 0.305 | 2.103 | 5.6% |
| 500 | 2.192 | 2.605 | 0.572 | 0.000 | 0.000 | 0.000 | 1.472 | 0.318 | 1.790 | 6.9% |
| 600 | 1.897 | 2.306 | 0.522 | 0.000 | 0.000 | 0.000 | 1.243 | 0.332 | 1.575 | 8.3% |
| 750 | 1.594 | 2.007 | 0.478 | 0.000 | 0.000 | 0.000 | 1.007 | 0.353 | 1.360 | 10.4% |
| 900 | 1.390 | 1.815 | 0.454 | 0.000 | 0.000 | 0.000 | 0.845 | 0.374 | 1.219 | 12.4% |

At 300 K the principal values are 0.790, 3.28 and 3.71, and the terms between branches give 11% of the mean. From 300 to 600 K the mean goes as T to the power −0.72, where particles with a classical heat capacity would give −1. The value at 50 K hangs on few modes, and is the least sure.

With the heat capacity C, the mean conductivity gives the diffusivity κ/C, which sets how fast a change of temperature spreads, and the effusivity √(κC), which sets how much heat a surface takes up.

| T (K) | κ (W/(m K)) | C (MJ/(m³ K)) | Diffusivity (mm²/s) | Effusivity (W √s/(m² K)) |
| --- | --- | --- | --- | --- |
| 100 | 5.80 | 1.18 | 4.93 | 2610 |
| 300 | 2.59 | 1.99 | 1.31 | 2270 |
| 600 | 1.57 | 2.46 | 0.641 | 1970 |

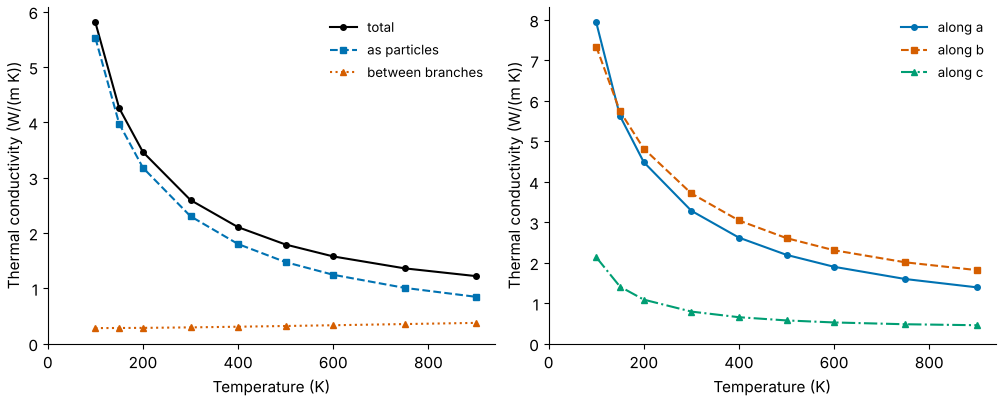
The lattice's thermal conductivity of S87, from the first run (on a mesh, with Lorentzian lines), as the mean over directions with its two parts (left), and in total along the conventional cell's axes (right).

#### Which phonons carry it

| Frequency (THz) | Particle conductivity at 300 K (mW/(m K)) |
| --- | --- |
| 0.00 to 5.33 | 1550.7 |
| 5.33 to 10.66 | 469.2 |
| 10.66 to 15.99 | 22.7 |
| 15.99 to 21.32 | 202.9 |
| 21.32 to 26.65 | 54.9 |
| 26.65 to 31.97 | 0.0 |
| 31.97 to 37.30 | 0.0 |
| 37.30 to 42.63 | 0.0 |
| 42.63 to 47.96 | 0.1 |
| 47.96 to 53.29 | 0.0 |
| 53.29 to 58.62 | 0.0 |
| 58.62 to 63.95 | 0.0 |
| 63.95 to 69.28 | 0.0 |
| 69.28 to 74.61 | 0.0 |
| 74.61 to 79.94 | 0.0 |
| 79.94 to 85.26 | 0.0 |
| 85.26 to 90.59 | 0.0 |
| 90.59 to 95.92 | 0.0 |
| 95.92 to 101.25 | 0.0 |
| 101.25 to 106.58 | 0.0 |

| Mean free path up to (nm) | Share of the particle conductivity |
| --- | --- |
| 0.48 | 1.0% |
| 0.96 | 6.5% |
| 1.9 | 17.4% |
| 3.9 | 43.4% |
| 7.7 | 64.9% |
| 15 | 74.0% |
| 31 | 80.8% |
| 62 | 95.3% |
| 124 | 99.2% |

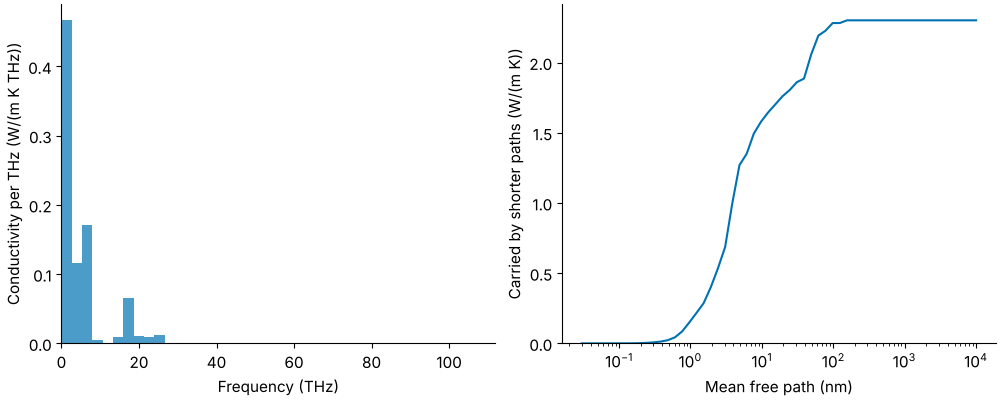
Which phonons of S87 carry the particle part of the conductivity at 300 K, by frequency (left) and accumulated over mean free path (right). Half of it comes from under 2.3 THz, and half from paths shorter than 4.4 nm.

Walls a distance L apart add a rate of about v/L to each mode. This is the mean conductivity with them, taking the terms between branches as unchanged, beside that of an isotopically pure crystal.

| T (K) | Large crystal | L = 10 nm | L = 30 nm | L = 100 nm | L = 1,000 nm | No isotopes |
| --- | --- | --- | --- | --- | --- | --- |
| 100 | 5.80 | 2.02 | 3.06 | 4.16 | 5.48 | 5.90 |
| 300 | 2.59 | 1.66 | 2.05 | 2.34 | 2.56 | 2.63 |
| 600 | 1.57 | 1.23 | 1.39 | 1.50 | 1.57 | 1.59 |

#### Convergence

At 300 K, as means over directions in W/(m K):

| Run | Wave vectors | Range of the constants (Å) | As particles | Between branches | Total |
| --- | --- | --- | --- | --- | --- |
| Main | 936 | 5.03 | 2.301 | 0.293 | 2.593 |
| Coarser mesh | 360 | 5.03 | 2.150 | 0.320 | 2.471 |
| Coarser mesh and shorter range | 360 | 4.08 | 2.189 | 0.324 | 2.513 |

The runs' differences give an error bar on the mean at 300 K. Where the finer mesh gives more, what a mesh misses is taken to go as its spacing.

| Source | Arithmetic | Change (W/(m K)) |
| --- | --- | --- |
| Mesh, carried on to an endless one | (2.593 − 2.471)/(∛(936/360) − 1) | 0.325 |
| Range of the constants | 2.513 − 2.471 | 0.042 |

The root of the sum of their squares is 0.328 W/(m K).

A finite mesh misses the longest sound waves, and relaxation times treat collisions that keep the crystal momentum as if they resisted the flow. Both tend to make the value too low, and leaving out four-phonon scattering and defects makes it too high.

### The polymorph's values

At 300 K the mean is 2.6 ± 0.3 W/(m K). That bar is the mean's alone, and covers the mesh and the range of the third-order constants, but those constants weren't tested against DFT for S87. It doesn't cover the harmonic supercell's size, four-phonon scattering, the shift of frequencies with temperature or defects, which may matter more.

At 300 K S87 conducts 3.28, 3.71 and 0.790 W/(m K) along its conventional axes a, b and c. Half of its particle part comes from mean free paths under 4.4 nm, and grains of 30 nm would bring the mean down to 2.05 W/(m K).

A screw axis or glide plane pairs bands on the zone's faces. Where the mesh has points there, their heat can be counted as coherence, so that share may be too high and the particle part too low. The total is hardly affected, but the figures for grains and free paths rest on the particle part. The potential has no spins, so magnetic order, its heat capacity and its coupling to the lattice are left out. In S87 45% of the rms force at 100 K isn't harmonic, so its values at that temperature and above are rough. No separate long-range electric term is added to the phonons, so the splitting of longitudinal from transverse optical modes is missing at Γ and rough near it. The values are for a perfect crystal, and assume that the phase survives at each temperature.



## Inelastic neutron scattering of polymorph S87

The phonons here are calculated in the learned interatomic potential that was used for the structure search.

A neutron that creates a phonon loses that phonon's energy, so the scattering at each momentum transfer Q maps the spectrum. For one mode of angular frequency ω and eigenvector e, the strength is |Σ b·exp(−Q·U·Q/2)·(Q·e)/√m|²·(n + 1)·ħ/(2ω). Σ runs over the primitive cell's N atoms, b is the natural element's coherent scattering length in pymatgen's table, U the atom's mean square displacement, m its mass and n the mode's occupation. The dynamical matrix is taken at Q with the atoms' positions in its phases, so e already holds the phase factor through which the atoms interfere. S(Q, E) is the sum of the strengths in an energy bin, averaged over the directions of Q, and divided by N and by the bin's width. Modes under 0.1 THz are left out.

### Polymorph S87

The phonons are the learned potential's, from a supercell of 2570 atoms. In each of 40 shells of Q, 0.25 1/Å thick, 100 vectors were drawn at random. The table gives S(Q, E) in thousandths of fm² per meV and atom, averaged over ranges of Q in 1/Å. Empty rows are skipped. Below the optical modes the scattering comes from few of the vectors, and is the least sure. Warming fills the low modes, but its thermal factor also weakens every one-phonon line, so the warm spectrum can lie under the cold one at high energies.

| Energy (meV) | 20 K, Q 0 to 2 | 20 K, Q 2 to 4 | 20 K, Q 4 to 6 | 20 K, Q 6 to 8 | 20 K, Q 8 to 10 | 300 K, Q 2 to 10 |
| --- | --- | --- | --- | --- | --- | --- |
| 0.0 to 2.6 | 2.5 | 11.3 | 89.1 | 88.1 | 203.1 | 474.4 |
| 2.6 to 5.2 | 2.7 | 35.9 | 107.5 | 141.6 | 248.2 | 413.3 |
| 5.2 to 7.8 | 8.4 | 72.7 | 176.1 | 307.2 | 431.1 | 514.5 |
| 7.8 to 10.4 | 11.6 | 95.3 | 256.4 | 438.5 | 616.1 | 555.3 |
| 10.4 to 12.9 | 9.6 | 65.7 | 174.0 | 302.8 | 437.4 | 325.4 |
| 12.9 to 15.5 | 6.7 | 40.4 | 109.7 | 197.8 | 306.5 | 189.4 |
| 15.5 to 18.1 | 5.6 | 46.2 | 135.2 | 232.1 | 313.9 | 185.5 |
| 18.1 to 20.7 | 3.8 | 32.9 | 82.9 | 128.3 | 186.7 | 101.8 |
| 20.7 to 23.3 | 1.1 | 35.2 | 88.5 | 93.9 | 144.9 | 79.2 |
| 23.3 to 25.9 | 1.1 | 34.1 | 73.8 | 87.6 | 135.9 | 67.9 |
| 25.9 to 28.5 | 0.7 | 25.0 | 59.3 | 72.4 | 122.3 | 52.2 |
| 28.5 to 31.1 | 0.3 | 19.3 | 87.3 | 73.7 | 113.4 | 54.3 |
| 31.1 to 33.7 | 0.1 | 12.6 | 57.2 | 42.8 | 70.0 | 33.3 |
| 33.7 to 36.3 | 0.1 | 6.0 | 19.2 | 23.5 | 27.1 | 12.8 |
| 57.0 to 59.6 | 2.2 | 35.9 | 123.7 | 181.3 | 239.3 | 88.0 |
| 59.6 to 62.2 | 0.5 | 8.8 | 24.5 | 47.6 | 53.9 | 20.2 |
| 64.7 to 67.3 | 0.2 | 7.0 | 26.5 | 32.4 | 47.5 | 16.1 |
| 67.3 to 69.9 | 1.9 | 33.8 | 80.5 | 82.5 | 135.3 | 47.1 |
| 69.9 to 72.5 | 1.8 | 27.8 | 50.1 | 55.2 | 96.0 | 31.6 |
| 72.5 to 75.1 | 4.0 | 25.4 | 44.9 | 50.3 | 56.5 | 23.3 |
| 75.1 to 77.7 | 2.5 | 12.4 | 25.6 | 25.2 | 33.3 | 12.2 |
| 77.7 to 80.3 | 1.3 | 7.2 | 12.3 | 13.6 | 14.1 | 6.1 |
| 80.3 to 82.9 | 0.3 | 0.8 | 1.7 | 2.2 | 1.7 | 0.8 |
| 88.0 to 90.6 | 0.0 | 0.1 | 0.5 | 0.9 | 0.6 | 0.2 |
| 90.6 to 93.2 | 0.4 | 10.2 | 17.7 | 16.7 | 16.2 | 7.8 |
| 93.2 to 95.8 | 0.9 | 18.6 | 27.1 | 27.8 | 30.1 | 13.0 |
| 95.8 to 98.4 | 1.0 | 16.1 | 33.4 | 34.7 | 26.1 | 14.0 |
| 98.4 to 101.0 | 2.0 | 11.7 | 18.9 | 29.5 | 23.0 | 10.2 |
| 101.0 to 103.6 | 2.8 | 13.1 | 20.7 | 23.4 | 24.0 | 10.3 |
| 103.6 to 106.2 | 7.0 | 22.2 | 40.6 | 40.1 | 44.0 | 18.9 |
| 106.2 to 108.8 | 6.4 | 20.9 | 30.5 | 49.6 | 44.4 | 18.2 |
| 108.8 to 111.4 | 1.1 | 3.5 | 7.7 | 5.3 | 6.9 | 3.1 |
| 191.6 to 194.2 | 1.6 | 8.1 | 9.5 | 17.8 | 11.9 | 5.3 |
| 194.2 to 196.8 | 1.9 | 6.9 | 10.6 | 13.4 | 11.8 | 4.8 |
| 196.8 to 199.4 | 1.3 | 6.9 | 7.9 | 12.2 | 10.5 | 4.2 |
| 199.4 to 202.0 | 2.6 | 10.3 | 13.8 | 16.3 | 13.5 | 6.3 |
| 202.0 to 204.6 | 0.1 | 0.5 | 0.5 | 0.3 | 0.6 | 0.2 |
| 429.9 to 432.5 | 2.9 | 14.2 | 21.6 | 46.6 | 38.1 | 15.2 |
| 437.7 to 440.2 | 0.7 | 4.5 | 15.5 | 24.6 | 25.6 | 8.5 |
| 440.2 to 442.8 | 1.2 | 2.3 | 11.3 | 17.8 | 15.3 | 5.8 |

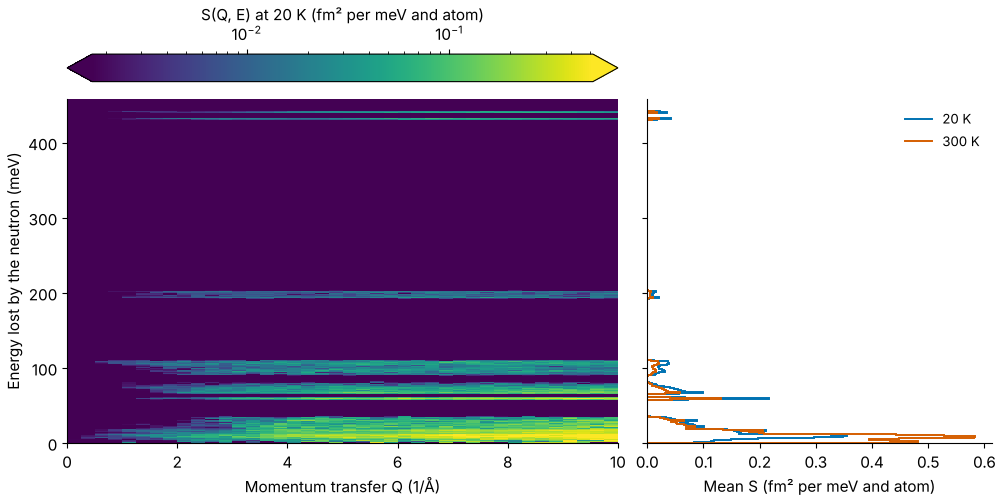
The coherent one-phonon scattering by a powder of S87 at 20 K (left, on a logarithmic scale), and its mean over Q from 2 to 10 1/Å at two temperatures (right). The speckle comes from sampling 100 vectors in each shell of Q.

These are the peaks of the mean spectrum at 20 K. A peak is a bin, 1.29 meV wide, that stands over three combined standard errors above the dip between it and any higher one. The search starts after the first bin that lies wholly above 0.1 THz, and at most the ten highest are listed.

| Energy (meV) | THz | S (fm² per meV and atom) | Standard error of S over ten batches of directions |
| --- | --- | --- | --- |
| 9.7 | 2.35 | 0.3546 | ±0.0067 |
| 17.5 | 4.23 | 0.2105 | ±0.0086 |
| 30.4 | 7.36 | 0.0879 | ±0.0057 |
| 58.9 | 14.25 | 0.2173 | ±0.0074 |
| 68.0 | 16.44 | 0.0994 | ±0.0033 |
| 95.2 | 23.01 | 0.0313 | ±0.0017 |
| 105.5 | 25.52 | 0.0392 | ±0.0029 |
| 193.6 | 46.81 | 0.0210 | ±0.0008 |
| 431.8 | 104.41 | 0.0424 | ±0.0008 |
| 439.6 | 106.29 | 0.0351 | ±0.0008 |

### Limits

As a test, six supercells were drawn from the harmonic phonons' own distribution of displacements, with zero-point motion. This is the rms force that the harmonic constants miss in them, as a share of the whole, at the first of 100, 300 and 600 K where it passes 40%. The test's supercell is smaller than the phonons', and has harmonic constants of its own. A large share need not shift an element's mean frequency much.

| T (K) | All atoms of S87 | H | N | Ni | Br |
| --- | --- | --- | --- | --- | --- |
| 100 | 45% | 45% | 46% | 21% | 31% |

The bars cover the sampling alone. Incoherent scattering, absorption, scattering by several phonons and the modes' widths are left out, as is which Q and E an instrument can reach. In S87 45% of the rms force at 100 K isn't harmonic, so its values at that temperature and above are rough. No separate long-range electric term is added to the phonons, so the splitting of longitudinal from transverse optical modes is missing at Γ and rough near it. The potential has no spins, and magnetic scattering is left out. Ordinary hydrogen scatters mostly incoherently, so a measured spectrum would follow its own motion instead.

## Powder patterns and thermal motion of polymorph S87

DFT here is VASP in r²SCAN+rVV10.

The phonons here are calculated in the learned interatomic potential that was used for the structure search.

A powder pattern is how a laboratory would recognise the phase. The lines' places follow from the cell by Bragg's law, λ = 2d sin θ, and their strengths from the structure factor F = Σ f·exp(−2π² g·U·g)·exp(2πi g·r), summed over the atoms. Here g is the reciprocal vector of length 1/d, r an atom's place, U its tensor of mean square displacements, and f its scattering strength. For X-rays f starts at the atomic number and falls with sin θ/λ, and for neutrons it's a fixed length, which doesn't grow with the atomic number. Both come from standard tables for neutral, natural atoms. The wavelength is set to λ = 1.5406 Å (copper Kα₁) throughout.

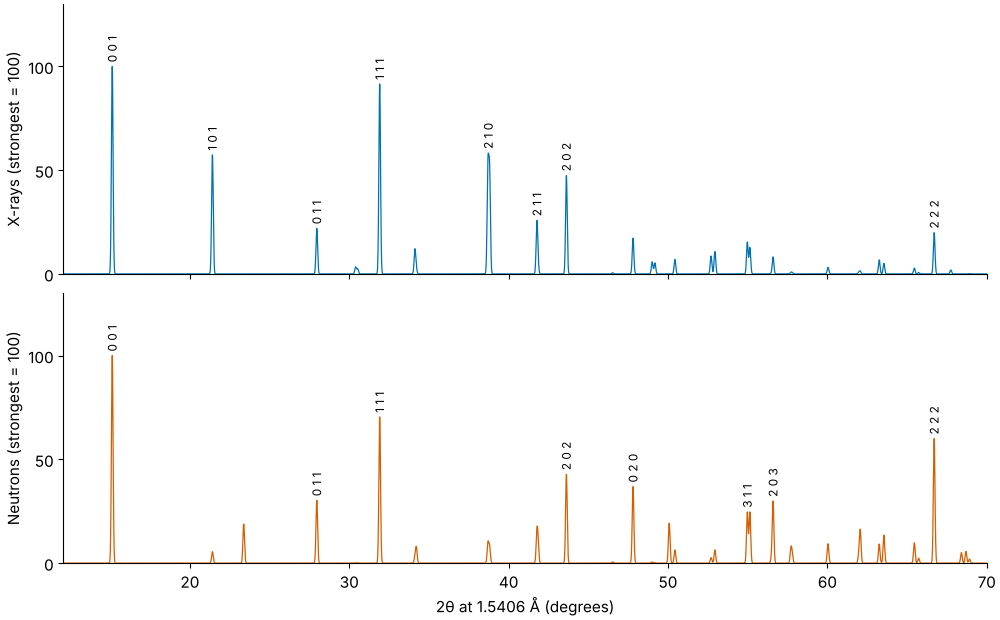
The calculated powder pattern of S87, for X-rays (top) and neutrons (bottom). Lines are given a full width of 0.12°, and some strong peaks are labelled, in the conventional cell of S87, by the reflection that adds the most at their top.

### Polymorph S87

DFT's static cell, in Pmma, has a = 5.842, b = 3.762 and c = 5.794 Å, with α = 90.0°, β = 90.0° and γ = 90.0°. The thermal strain comes from the learned potential's phonons in twelve strained cells. To first order it is the elastic compliance times Σ E·γ/V, where E is a mode's energy with its zero-point part, γ its Grüneisen tensor and V the volume. At 300 K that gives 0.59%, 1.08% and 1.00% along a, b and c. The cell then has a = 5.876, b = 3.802 and c = 5.852 Å, with α = 90.0°, β = 90.0° and γ = 90.0°, which is 2.7% larger in volume. The fractional coordinates are left as DFT's.

#### Thermal motion

An atom of mass m has U = Σ E·e·e*/(m·ω²), averaged over the mesh's wave vectors and summed over the branches, where E is a mode's energy with its zero-point part and e the atom's part of its eigenvector. These come from the learned potential's harmonic phonons, on a mesh of 16×10×10. A finite mesh misses a little of the longest waves' motion. At 300 K the distinct sites have the following, in Å², with B = 8π²U for the mean.

| Element and Wyckoff letter | x | y | z | Least U | Middle | Greatest | Mean U | B |
| --- | --- | --- | --- | --- | --- | --- | --- | --- |
| H k | 0.2500 | 0.2129 | 0.8304 | 0.0199 | 0.0443 | 0.0602 | 0.0415 | 3.28 |
| N e | 0.2500 | 0.0000 | 0.7222 | 0.0137 | 0.0150 | 0.0176 | 0.0154 | 1.22 |
| Ni c | 0.0000 | 0.0000 | 0.5000 | 0.0121 | 0.0196 | 0.0231 | 0.0182 | 1.44 |
| Br f | 0.2500 | 0.5000 | 0.2724 | 0.0132 | 0.0158 | 0.0168 | 0.0153 | 1.20 |

| T (K) | Mean U of H | Mean U of N | Mean U of Ni | Mean U of Br |
| --- | --- | --- | --- | --- |
| 0 | 0.0214 | 0.0040 | 0.0029 | 0.0024 |
| 100 | 0.0252 | 0.0067 | 0.0066 | 0.0055 |
| 200 | 0.0327 | 0.0109 | 0.0123 | 0.0103 |
| 300 | 0.0415 | 0.0154 | 0.0182 | 0.0153 |
| 400 | 0.0510 | 0.0201 | 0.0242 | 0.0202 |
| 600 | 0.0711 | 0.0296 | 0.0361 | 0.0303 |
| 900 | 0.1024 | 0.0440 | 0.0541 | 0.0453 |

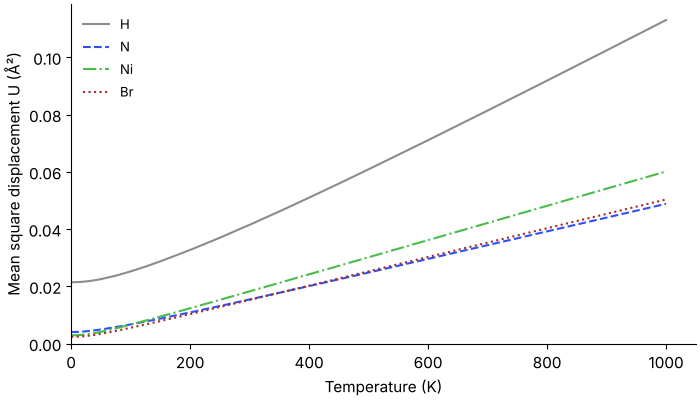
The harmonic mean square displacement along one direction in S87, averaged over directions and over each element's atoms. What remains at 0 K is zero-point motion.

#### The strongest X-ray line, worked through

For 0 0 1, d = 5.8518 Å, so 2θ = 15.13° and sin θ/λ = 0.0854 per Å. Each element's sum is over its atoms in the calculated cell of 10, and holds their phases and thermal factors.

| Element | f (electrons) | Sum, real part | Imaginary part |
| --- | --- | --- | --- |
| H | 0.89 | 1.894 | 0.000 |
| N | 6.39 | −0.345 | 0.000 |
| Ni | 26.32 | −1.979 | 0.000 |
| Br | 33.08 | −0.279 | 0.000 |

Adding f times each sum gives |F| = 61.8 electrons. The line's strength is |F|² times the number of equivalent reflections, 2, times the Lorentz and polarisation factor (1 + cos²2θ)/(sin²θ·cos θ) = 112.5. Neutrons have the same form without the factor 1 + cos²2θ.

#### Lines

From 2θ = 3.1° to 70°, 39 distinct reflections reach 1% of the strongest for X-rays or for neutrons. Reflections that overlap are listed apart.

| h k l | d (Å) | 2θ (°) | Equivalents | X-ray F (electrons) | X-ray strength (strongest = 100) | Neutron F (fm) | Neutron strength (strongest = 100) |
| --- | --- | --- | --- | --- | --- | --- | --- |
| 0 0 1 | 5.8518 | 15.13 | 2 | 61.8 | 100.0 | 32.6 | 100.0 |
| 1 0 1 | 4.1464 | 21.41 | 4 | 47.3 | 57.4 | 7.6 | 5.5 |
| 0 1 0 | 3.8023 | 23.38 | 2 | 1.3 | 0.0 | 21.6 | 18.8 |
| 0 1 1 | 3.1884 | 27.96 | 4 | 38.7 | 21.9 | 23.0 | 30.2 |
| 2 0 0 | 2.9381 | 30.40 | 2 | 23.1 | 3.3 | 2.3 | 0.1 |
| 0 0 2 | 2.9259 | 30.53 | 2 | 19.9 | 2.4 | 2.6 | 0.2 |
| 1 1 1 | 2.8024 | 31.91 | 8 | 64.4 | 91.5 | 28.1 | 70.5 |
| 2 0 1 | 2.6257 | 34.12 | 4 | 35.1 | 11.7 | 8.4 | 2.8 |
| 1 0 2 | 2.6192 | 34.21 | 4 | 13.9 | 1.8 | 13.7 | 7.4 |
| 2 1 0 | 2.3249 | 38.70 | 4 | 83.2 | 50.1 | 17.5 | 9.5 |
| 0 1 2 | 2.3188 | 38.80 | 4 | 81.5 | 47.8 | 15.7 | 7.7 |
| 2 1 1 | 2.1606 | 41.77 | 8 | 45.0 | 24.7 | 16.1 | 14.2 |
| 1 1 2 | 2.1570 | 41.85 | 8 | 15.8 | 3.0 | 12.4 | 8.3 |
| 2 0 2 | 2.0732 | 43.62 | 4 | 92.6 | 47.5 | 41.2 | 42.8 |
| 0 2 0 | 1.9012 | 47.80 | 2 | 87.5 | 17.2 | 58.5 | 36.9 |
| 3 0 1 | 1.8574 | 49.00 | 4 | 37.0 | 5.8 | 5.2 | 0.6 |
| 1 0 3 | 1.8513 | 49.18 | 4 | 35.4 | 5.3 | 3.1 | 0.2 |
| 2 1 2 | 1.8202 | 50.07 | 8 | 2.0 | 0.0 | 22.0 | 19.3 |
| 0 2 1 | 1.8081 | 50.43 | 4 | 42.0 | 7.0 | 17.9 | 6.3 |
| 0 1 3 | 1.7355 | 52.70 | 4 | 48.9 | 8.6 | 12.0 | 2.6 |
| 1 2 1 | 1.7282 | 52.94 | 8 | 38.9 | 10.8 | 13.2 | 6.4 |
| 3 1 1 | 1.6690 | 54.97 | 8 | 48.4 | 15.3 | 26.8 | 24.5 |
| 1 1 3 | 1.6645 | 55.13 | 8 | 44.2 | 12.7 | 26.8 | 24.5 |
| 3 0 2 | 1.6277 | 56.49 | 4 | 9.9 | 0.3 | 12.0 | 2.3 |
| 2 0 3 | 1.6251 | 56.59 | 4 | 51.6 | 8.2 | 42.5 | 29.6 |
| 2 2 0 | 1.5962 | 57.71 | 4 | 15.3 | 0.7 | 20.7 | 6.8 |
| 0 2 2 | 1.5942 | 57.79 | 4 | 14.1 | 0.6 | 15.6 | 3.8 |
| 2 2 1 | 1.5399 | 60.03 | 8 | 23.3 | 2.9 | 17.2 | 8.8 |
| 3 1 2 | 1.4963 | 61.97 | 8 | 13.1 | 0.9 | 11.6 | 3.8 |
| 2 1 3 | 1.4943 | 62.06 | 8 | 16.1 | 1.3 | 23.4 | 15.6 |
| 4 0 0 | 1.4691 | 63.25 | 2 | 75.3 | 6.8 | 36.5 | 9.2 |
| 0 0 4 | 1.4629 | 63.54 | 2 | 65.6 | 5.1 | 44.3 | 13.5 |
| 4 0 1 | 1.4248 | 65.45 | 4 | 35.8 | 2.8 | 27.3 | 9.8 |
| 1 0 4 | 1.4196 | 65.72 | 4 | 17.6 | 0.7 | 13.5 | 2.4 |
| 2 2 2 | 1.4012 | 66.70 | 8 | 68.3 | 19.9 | 48.4 | 60.0 |
| 3 0 3 | 1.3821 | 67.74 | 4 | 30.5 | 1.9 | 2.5 | 0.1 |
| 4 1 0 | 1.3703 | 68.41 | 4 | 3.5 | 0.0 | 20.2 | 5.1 |
| 0 1 4 | 1.3654 | 68.69 | 4 | 1.0 | 0.0 | 21.5 | 5.7 |
| 0 2 3 | 1.3615 | 68.91 | 4 | 8.4 | 0.1 | 12.7 | 2.0 |

### Limits

As a test, six supercells were drawn from the harmonic phonons' own distribution of displacements, with zero-point motion. This is the rms force that the harmonic constants miss in them, as a share of the whole, at the first of 100, 300 and 600 K where it passes 40%. The test's supercell is smaller than the phonons', and has harmonic constants of its own. A large share need not shift an element's mean frequency much.

| T (K) | All atoms of S87 | H | N | Ni | Br |
| --- | --- | --- | --- | --- | --- |
| 100 | 45% | 45% | 46% | 21% | 31% |

Texture, absorption, anomalous scattering and diffuse scattering are left out. The neutron pattern is the nuclei's alone, with no magnetic lines. In S87 45% of the rms force at 100 K isn't harmonic, so its values at that temperature and above are rough. No separate long-range electric term is added to the phonons, so the splitting of longitudinal from transverse optical modes is missing at Γ and rough near it. Ordinary hydrogen gives neutrons a large incoherent background, and the deuteride's strengths would differ.



Further known sources of error: the form of the fit or interpolation.

## Local structure and the atoms' vibrations of polymorph S87

The phonons here are calculated in the learned interatomic potential that was used for the structure search.

Total scattering and X-ray absorption fine structure see distances between atoms, blurred by vibration. Neighbours tend to move together, so the blur is less than their separate motions would give. For two atoms joined by the unit vector d, the mean square relative displacement is σ² = d·U₁·d + d·U₂·d − 2⟨(d·u₁)(d·u₂)⟩, where U is an atom's own mean square displacement and the last term is summed over all the phonons with their phases.

### Polymorph S87

The phonons are the learned potential's, from a supercell of 2570 atoms and a mesh of 16×10×10 wave vectors. Distances are those of its static structure, with no thermal expansion.

#### Near contacts

Each row is a set of contacts that symmetry makes equal, in the first shell of its two elements. Two elements are listed if their shortest distance is within 1.25 times the larger of their nearest-neighbour distances. A shell ends at the widest gap in their distances that begins within 1.35 times the shortest. σ² is in Å². The last column is the share of the two atoms' separate motion at 300 K that their moving together removes.

| Pair | Length (Å) | In the primitive cell | σ² at 20 K | σ² at 100 K | σ² at 200 K | σ² at 300 K | σ² at 450 K | σ² at 600 K | Correlation |
| --- | --- | --- | --- | --- | --- | --- | --- | --- | --- |
| H–N | 1.015 | 4 | 0.0051 | 0.0051 | 0.0051 | 0.0051 | 0.0051 | 0.0051 | 86% |
| H–Br | 2.810 | 4 | 0.0141 | 0.0176 | 0.0239 | 0.0309 | 0.0420 | 0.0535 | 23% |
| Ni–N | 1.958 | 4 | 0.0027 | 0.0027 | 0.0029 | 0.0033 | 0.0042 | 0.0051 | 88% |
| Br–N | 3.188 | 4 | 0.0048 | 0.0058 | 0.0085 | 0.0116 | 0.0166 | 0.0218 | 62% |
| Br–N | 3.487 | 8 | 0.0056 | 0.0079 | 0.0126 | 0.0178 | 0.0258 | 0.0340 | 42% |
| Br–N | 3.727 | 4 | 0.0058 | 0.0091 | 0.0151 | 0.0216 | 0.0316 | 0.0417 | 29% |
| Ni–Br | 2.707 | 8 | 0.0047 | 0.0079 | 0.0142 | 0.0208 | 0.0308 | 0.0410 | 41% |

Where a shell is narrow, a measurement sees its thermal σ² and the static variance of its lengths added together. By kind, and split at any gap of over 0.2 Å, these are:

| Pair | Contacts in the primitive cell | Mean length (Å) | Static variance (Å²) | Thermal σ² at 20 K (Å²) | At 300 K | Range of lengths (Å) | Range of σ² at 300 K |
| --- | --- | --- | --- | --- | --- | --- | --- |
| H–N | 4 | 1.015 | 0.0000 | 0.0051 | 0.0051 | 1.015 to 1.015 | 0.0051 to 0.0051 |
| H–Br | 4 | 2.810 | 0.0000 | 0.0141 | 0.0309 | 2.810 to 2.810 | 0.0309 to 0.0309 |
| Ni–N | 4 | 1.958 | 0.0000 | 0.0027 | 0.0033 | 1.958 to 1.958 | 0.0033 to 0.0033 |
| Br–N from 3.19 Å | 4 | 3.188 | 0.0000 | 0.0048 | 0.0116 | 3.188 to 3.188 | 0.0116 to 0.0116 |
| Br–N from 3.49 Å | 8 | 3.487 | 0.0000 | 0.0056 | 0.0178 | 3.487 to 3.487 | 0.0178 to 0.0178 |
| Br–N from 3.73 Å | 4 | 3.727 | 0.0000 | 0.0058 | 0.0216 | 3.727 to 3.727 | 0.0216 to 0.0216 |
| Ni–Br | 8 | 2.707 | 0.0000 | 0.0047 | 0.0208 | 2.707 to 2.707 | 0.0208 to 0.0208 |

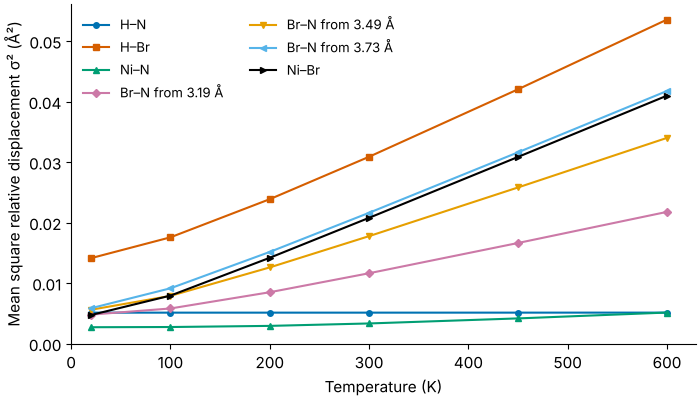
The mean σ² of each kind of near contact in S87. A stiff bond has a small value that rises slowly.

#### Pair distribution

Every pair within 13.5 Å adds a Gaussian of variance σ² at its distance. With ρᵢⱼ(r) the pairs of two elements per Å and per atom, each counted from both of its atoms, ρ the atoms per Å³ and w an element's weight, G(r) = Σ wᵢ·wⱼ·ρᵢⱼ(r)/(⟨w⟩²·r) − 4πr·ρ. Here ρ = 1/12.789. For X-rays w is taken as the atomic number, and for neutrons it is the natural element's scattering length in pymatgen's table. That length is negative for H, whose pairs with the other elements give negative peaks. At 300 K, in 1/Å²:

| r (Å) | X-rays | neutrons |
| --- | --- | --- |
| 1.20 | −1.17 | −1.50 |
| 1.30 | −1.28 | −1.24 |
| 1.40 | −1.37 | −1.16 |
| 1.50 | −1.47 | −0.85 |
| 1.60 | −1.57 | −0.71 |
| 1.70 | −1.67 | −1.06 |
| 1.80 | −1.70 | −0.99 |
| 1.90 | −0.20 | 10.14 |
| 2.00 | 0.04 | 12.47 |
| 2.10 | −1.94 | −0.94 |
| 2.20 | −2.13 | −2.03 |
| 2.30 | −2.04 | −2.83 |
| 2.40 | −1.30 | −4.31 |
| 2.50 | 0.81 | −4.64 |
| 2.60 | 3.86 | −1.77 |
| 2.70 | 5.41 | 1.49 |
| 2.80 | 4.27 | 1.98 |
| 2.90 | 2.38 | 1.43 |
| 3.00 | 0.15 | −0.71 |
| 3.10 | −1.36 | −1.96 |
| 3.20 | −1.58 | −1.32 |
| 3.30 | −1.69 | −1.12 |
| 3.40 | −1.38 | 0.50 |
| 3.50 | −0.71 | 2.52 |
| 3.60 | 0.13 | 2.92 |
| 3.70 | 1.17 | 2.26 |
| 3.80 | 1.46 | 1.28 |
| 3.90 | 0.47 | 0.36 |
| 4.00 | −1.00 | −2.78 |
| 4.10 | −1.81 | −3.80 |
| 4.20 | −1.88 | −2.34 |
| 4.30 | −1.82 | −1.58 |
| 4.40 | −1.97 | −1.72 |
| 4.50 | −2.08 | −0.76 |
| 4.60 | −1.89 | 0.85 |
| 4.70 | −1.22 | 0.90 |
| 4.80 | 0.35 | 0.15 |
| 4.90 | 2.42 | −0.36 |
| 5.00 | 3.25 | −1.46 |
| 5.10 | 2.02 | −3.44 |
| 5.20 | 0.05 | −4.96 |
| 5.30 | −1.10 | −5.03 |
| 5.40 | −1.48 | −4.43 |
| 5.50 | −1.76 | −4.11 |
| 5.60 | −1.29 | −3.03 |
| 5.70 | 0.59 | 0.30 |
| 5.80 | 2.78 | 4.73 |
| 5.90 | 3.22 | 6.70 |
| 6.00 | 1.46 | 4.79 |
| 6.10 | −0.86 | 1.64 |
| 6.20 | −2.23 | −0.37 |
| 6.30 | −2.33 | −1.23 |
| 6.40 | −1.59 | −1.64 |
| 6.50 | −0.63 | −1.45 |
| 6.60 | 0.18 | 0.08 |
| 6.70 | 0.86 | 2.60 |
| 6.80 | 1.55 | 4.67 |
| 6.90 | 1.87 | 4.93 |
| 7.00 | 1.33 | 3.15 |
| 7.10 | 0.64 | 1.25 |
| 7.20 | 1.04 | 1.68 |
| 7.30 | 2.44 | 4.15 |
| 7.40 | 3.48 | 5.83 |
| 7.50 | 3.10 | 4.39 |
| 7.60 | 1.35 | 0.43 |
| 7.70 | −1.04 | −3.90 |
| 7.80 | −3.33 | −7.25 |
| 7.90 | −4.78 | −8.74 |
| 8.00 | −4.98 | −7.72 |

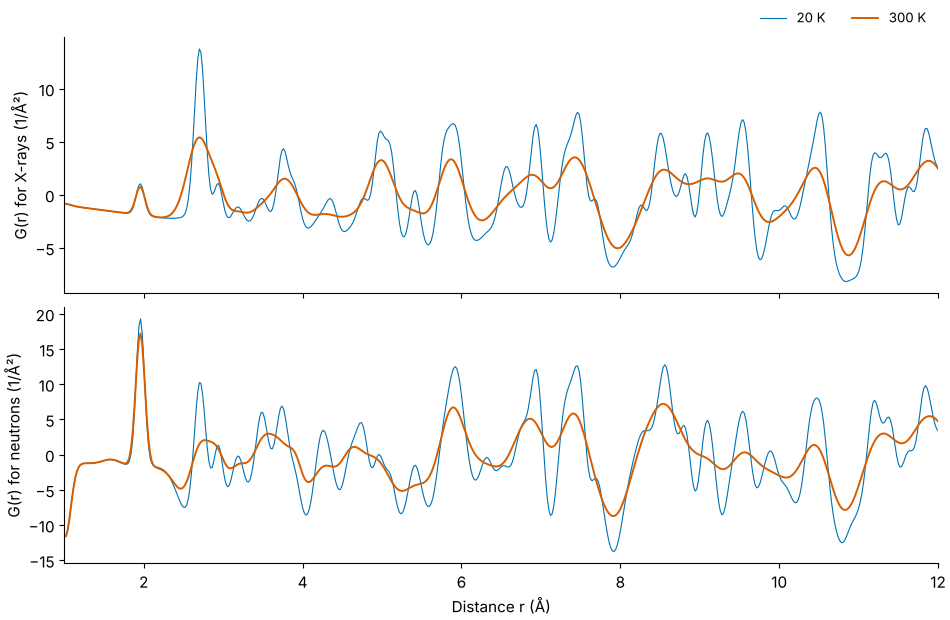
The reduced pair distribution function of S87 at 20 and 300 K, weighted for X-rays and for neutrons. The peaks' widths come from harmonic vibration alone, with no instrument's blur.

#### Kinetic energies and isotopes

An atom's kinetic energy K is half of its share of every mode's energy, and its mean force constant is its mass times its mean square angular frequency. K exceeds the classical 3kT/2 by an amount that, when hot, goes as the force constant over the mass, so among one element's sites the stiffest draws the heavy isotopes most. Modes too soft to count elsewhere are given their classical energy here. For a nominal isotope one unit heavier than the element's mean mass m, whether or not it has one, ln β = (K/kT − 3/2)/(m + 1), to first order in the mass. For the first site below at 300 K that is (161.127/25.852 − 1.5)/(1.01 + 1) = 2356.91×10⁻³. Between two phases at equilibrium the difference of their 1000 ln β is the vibrational part of the fractionation, per thousand. In the heaviest elements the nucleus's size matters more.

| Element | Atoms | Nearest neighbour (Å) | K at 20 K (meV) | K at 300 K | K at 600 K | Force constant (N/m) | 1000 ln β at 300 K | At 600 K |
| --- | --- | --- | --- | --- | --- | --- | --- | --- |
| H | 4 | 1.015 | 157.166 | 161.127 | 176.209 | 267 | 2356.91 | 950.21 |
| N | 2 | 1.015 | 55.473 | 67.932 | 97.754 | 658 | 75.15 | 26.03 |
| Ni | 2 | 1.958 | 15.294 | 42.206 | 79.382 | 174 | 2.22 | 0.59 |
| Br | 2 | 2.707 | 9.678 | 39.675 | 78.008 | 57 | 0.43 | 0.11 |

### Limits

As a test, six supercells were drawn from the harmonic phonons' own distribution of displacements, with zero-point motion. This is the rms force that the harmonic constants miss in them, as a share of the whole, at the first of 100, 300 and 600 K where it passes 40%. The test's supercell is smaller than the phonons', and has harmonic constants of its own. A large share need not shift an element's mean frequency much.

| T (K) | All atoms of S87 | H | N | Ni | Br |
| --- | --- | --- | --- | --- | --- |
| 100 | 45% | 45% | 46% | 21% | 31% |

The motion is harmonic, so the peaks are symmetric. These values have no error bar of their own. The potential has no spins, so magnetic order, its heat capacity and its coupling to the lattice are left out. In S87 45% of the rms force at 100 K isn't harmonic, so its values at that temperature and above are rough. No separate long-range electric term is added to the phonons, so the splitting of longitudinal from transverse optical modes is missing at Γ and rough near it. A shell ends at the widest gap in its distances that begins within 1.35 times the shortest. For loose contacts a small change of structure can move that end far, so their counts and means can't be compared between polymorphs. The H–Br contacts stop at 2.810 Å, and the next is at 3.194 Å. The Br–N contacts stop at 3.727 Å, and the next is at 6.192 Å. Hydrogen's ln β is rough, since it is first order in a mass that doubles.

## Optical properties of NiH2BrN in polymorph S87

It is one ordered structure, in space group Pmma.

#### Set-up

The cell has 10 atoms, and these vectors in Å, which fix the axes x, y and z and all fractional coordinates: a₁ = (0.0000, 3.7618, 0.0000); a₂ = (0.0000, 0.0000, 5.7937); a₃ = (5.8419, 0.0000, 0.0000). The ground state is that of r²SCAN+rVV10 in VASP, at 600 eV on a 6×4×4 mesh, with 64 valence electrons. A Hubbard U − J of 2.2 eV on the d shell of Ni is added, as calculated in VASP for this composition, chosen within the range tried to match HSE06's moment, and the structure is kept as it was relaxed, without a U and with the relaxation's own spins. The spins are in the lowest collinear order that was found for a cell of 10 atoms, with opposed sublattices.

```
       N       E                     dE             d eps       ncg     rms          rms(c)
DAV:   1     0.817690423299E+03    0.81769E+03   -0.39154E+04 13072   0.331E+03
DAV:   2    -0.252047111896E+01   -0.82021E+03   -0.77568E+03 12784   0.120E+03
DAV:   3    -0.102994414011E+03   -0.10047E+03   -0.98584E+02 12872   0.372E+02
DAV:   4    -0.110406158135E+03   -0.74117E+01   -0.73168E+01 13168   0.920E+01
DAV:   5    -0.110666245768E+03   -0.26009E+00   -0.25699E+00 10752   0.152E+01
DAV:   6    -0.110715203480E+03   -0.48958E-01   -0.48821E-01 12660   0.778E+00    0.315E+01
DAV:   7    -0.839464281433E+02    0.26769E+02   -0.80706E+01 11856   0.344E+02    0.130E+01
DAV:   8    -0.839791653193E+02   -0.32737E-01   -0.57649E+00 12480   0.859E+01    0.798E+00
DAV:   9    -0.842708068725E+02   -0.29164E+00   -0.25130E+00 12844   0.482E+01    0.470E+00
DAV:  10    -0.844147679390E+02   -0.14396E+00   -0.63117E-01 12792   0.374E+01    0.254E+00
DAV:  11    -0.844617933948E+02   -0.47025E-01   -0.27071E-01 12472   0.203E+01    0.128E+00
DAV:  12    -0.844673656808E+02   -0.55723E-02   -0.80557E-02 11380   0.199E+01    0.385E-01
DAV:  13    -0.844698011334E+02   -0.24355E-02   -0.95973E-03 12468   0.331E+00    0.185E-01
DAV:  14    -0.844705418006E+02   -0.74067E-03   -0.13567E-03 12976   0.104E+00    0.804E-02
DAV:  15    -0.844706878966E+02   -0.14610E-03   -0.24707E-04 12664   0.685E-01    0.372E-02
DAV:  16    -0.844707148052E+02   -0.26909E-04   -0.88205E-05 12228   0.329E-01    0.167E-02
DAV:  17    -0.844707019176E+02    0.12888E-04   -0.34255E-05  9632   0.209E-01    0.109E-02
DAV:  18    -0.844706979137E+02    0.40039E-05   -0.10845E-05  5696   0.206E-01    0.671E-03
DAV:  19    -0.844707075261E+02   -0.96124E-05   -0.42354E-06  5622   0.934E-02    0.516E-03
DAV:  20    -0.844707171296E+02   -0.96034E-05   -0.27952E-06  4768   0.865E-02    0.400E-03
DAV:  21    -0.844707231964E+02   -0.60669E-05   -0.11720E-06  4486   0.106E-01    0.302E-03
DAV:  22    -0.844707276230E+02   -0.44266E-05   -0.11721E-06  4472   0.832E-02    0.169E-03
DAV:  23    -0.844707304487E+02   -0.28257E-05   -0.16960E-06  4420   0.505E-02
   1 F= -.84470730E+02 E0= -.84470730E+02  d E =-.514435E-26  mag=     0.0000
```

Its density was then held while many empty bands were found on other meshes. ε₂ is the sum of the squared dipoles of all the vertical transitions at each energy, integrated by tetrahedra, and ε₁ follows from it by the Kramers–Kronig relation. This treats electrons and holes as independent, so it has no excitons, no local fields and no transitions that need a phonon. These are the optical run's main settings.

```
ENCUT = 600
NBANDS = 85
ISMEAR = -5
SIGMA = 0.03
ISPIN = 2
LDAU = True
LDAUL = -1 -1 2 -1
LDAUU = 0.0 0.0 2.2 0.0
METAGGA = R2SCAN
LUSE_VDW = True
BPARAM = 11.95
CPARAM = 0.0093
ICHARG = 11
LOPTICS = True
OMEGAMAX = 120
NEDOS = 12001
CSHIFT = 1e-06
```

#### Convergence

On the 9×6×6 mesh VASP's real part begins with the static tensor:

```
  frequency dependent      REAL DIELECTRIC FUNCTION (independent particle, no local field effects) density-density
     E(ev)        X           Y           Z          XY          YZ          ZX
    0.000000    4.324104    4.447855    3.860451    0.000000    0.000000    0.000000
```

On the 12×8×8 mesh VASP's real part begins with the static tensor:

```
  frequency dependent      REAL DIELECTRIC FUNCTION (independent particle, no local field effects) density-density
     E(ev)        X           Y           Z          XY          YZ          ZX
    0.000000    4.340032    4.458281    3.872520    0.000000    0.000000    0.000000
```

| Mesh | Distinct points | Bands | Complete to (eV) | Least direct gap (eV) | ε₁(0) along x | Along y | Along z | Mean |
| --- | --- | --- | --- | --- | --- | --- | --- | --- |
| 9×6×6 | 80 | 88 | 29.76 | 2.152 | 4.324 | 4.448 | 3.861 | 4.211 |
| 12×8×8 | 175 | 96 | 32 | 2.147 | 4.340 | 4.458 | 3.873 | 4.224 |

A run is complete up to its top band's lowest level, measured from the valence top. VASP rounds the number of bands up to suit its processors, so two meshes can have unlike numbers. The finer mesh is the one used from here on. As a check, the static limit was also summed directly from the dipoles at the mesh's points, as ε = 1 + (8π e²/V) Σ w r²/ΔE, where r² is the squared dipole as a mean over x, y and z, with e² = 14.400 eV Å, V = 127.32 Å³ and w each point's weight with its spins. That gives 4.231, against 4.224 from VASP. Up to 27 eV, where both runs are complete, this sum is 4.181 on the coarser mesh and 4.181 on the finer. The table shows how this sum and the oscillator strengths build up with the transitions' energy.

| Up to (eV) | ε₁(0) so far | Electrons' worth of strength |
| --- | --- | --- |
| 3 | 1.111 | 0.07 |
| 4 | 1.362 | 0.34 |
| 5 | 1.719 | 1.01 |
| 6 | 1.980 | 1.73 |
| 7 | 2.171 | 2.48 |
| 8 | 2.464 | 4.02 |
| 9 | 2.806 | 6.30 |
| 10 | 3.116 | 8.87 |
| 12 | 3.562 | 13.76 |
| 14 | 3.815 | 17.66 |
| 16 | 3.944 | 20.32 |
| 18 | 4.030 | 22.59 |
| 20 | 4.088 | 24.52 |
| 22 | 4.126 | 26.04 |
| 24 | 4.152 | 27.31 |
| 26 | 4.173 | 28.51 |
| 28 | 4.188 | 29.51 |
| 30 | 4.199 | 30.39 |
| all | 4.231 | 35.49 |

A complete set of bands would give about the cell's 64 electrons, so 29 are missing, all in transitions above 32 eV. One electron's strength at the energy ΔE adds (4π e² ħ²/mV)/ΔE² = 10.83 eV²/ΔE² to the static permittivity. So the permittivity here is too low, by at most 29 × 10.83/32² = 0.30, and by less as far as those transitions lie higher.

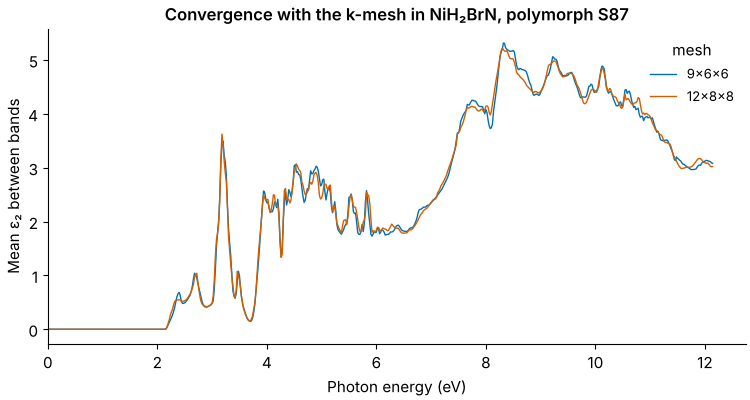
The mean ε₂ of transitions between bands on each k-mesh, as calculated, with no shift and no further smoothing.

#### The gap

The band edges were sought on the finer mesh and in a further run at the held density, at Γ and at the points where the band edges lay without a U. These are VASP's levels in eV round the gap, where the edges and the least direct gap lie. The two spins have the same levels, so either stands for both.

```
 spin component 1
 k-point     2 :       0.0000    0.0000    0.0000
  band No.  band energies     occupation
     31       0.9785      1.00000
     32       1.9981      1.00000
     33       4.1752      0.00000
     34       4.7508      0.00000
 spin component 1
 k-point    87 :       0.1667    0.2500    0.2500
  band No.  band energies     occupation
     31       0.7332      1.00000
     32       1.5725      1.00000
     33       4.0371      0.00000
     34       4.8735      0.00000
 spin component 1
 k-point     1 :       0.0833    0.0000    0.0000
  band No.  band energies     occupation
     31       0.9623      1.00000
     32       1.9823      1.00000
     33       4.1297      0.00000
     34       4.8117      0.00000
```

So r²SCAN+rVV10+U has the valence top at Γ and the conduction bottom at (0.167, 0.25, 0.25), and its gap is 4.0371 − 1.9981 = 2.039 eV. The least direct gap is 2.147 eV, at (0.083, 0, 0).

A semilocal functional tends to make gaps too narrow, so the levels were calculated again in the hybrid HSE06, with no U. A gap needs fewer k-points than a spectrum does. It was run at 500 eV on a 4×3×3 mesh, with the points where the band edges lay without a U added at no weight where the mesh lacks them. r²SCAN+U was run first with the same settings and no rVV10, to give the starting orbitals and a gap to compare with.

```
 spin component 1
 k-point     1 :       0.0000    0.0000    0.0000
  band No.  band energies     occupation
     31       0.9880      1.00000
     32       2.0077      1.00000
     33       4.1854      0.00000
     34       4.7818      0.00000
 spin component 1
 k-point     5 :       0.2500    0.3333    0.0000
  band No.  band energies     occupation
     31       0.7532      1.00000
     32       1.6514      1.00000
     33       4.0998      0.00000
     34       4.8289      0.00000
```

Its gap is 4.0998 − 2.0077 = 2.092 eV, and its least direct gap among these few points 2.178 eV. The hybrid then took these settings and cycles.

```
ENCUT = 500
NBANDS = 39
ISPIN = 2
GGA = PE
LHFCALC = True
HFSCREEN = 0.20787
PRECFOCK = Fast
```

```
       N       E                     dE             d eps       ncg     rms          rms(c)
DAV:   1    -0.571301295864E+02   -0.57130E+02   -0.68045E-01  3572   0.237E+01    0.494E-01
DAV:   2    -0.571394692064E+02   -0.93396E-02   -0.93209E-02  3821   0.848E+00    0.328E-01
DAV:   3    -0.571397156439E+02   -0.24644E-03   -0.88212E-03  3520   0.361E+00    0.218E-01
DAV:   4    -0.571393002940E+02    0.41535E-03   -0.90858E-04  2094   0.120E+00    0.159E-01
DAV:   5    -0.571390094585E+02    0.29084E-03   -0.49063E-04  1660   0.657E-01    0.114E-01
DAV:   6    -0.571389578715E+02    0.51587E-04   -0.90120E-04  1818   0.612E-01    0.797E-02
DAV:   7    -0.571389743245E+02   -0.16453E-04   -0.37659E-04  1410   0.538E-01
   1 F= -.57138974E+02 E0= -.57138974E+02  d E =-.103393E-87  mag=    -0.0000
```

These are its levels at every point that was run.

```
 spin component 1
 k-point     1 :       0.0000    0.0000    0.0000
  band No.  band energies     occupation
     31       0.4413      1.00000
     32       1.4331      1.00000
     33       4.5570      0.00000
     34       5.0639      0.00000
 k-point     2 :       0.2500    0.0000    0.0000
  band No.  band energies     occupation
     31       0.2524      1.00000
     32       0.9853      1.00000
     33       4.5217      0.00000
     34       5.1149      0.00000
 k-point     3 :       0.5000    0.0000    0.0000
  band No.  band energies     occupation
     31       0.0046      1.00000
     32       0.2276      1.00000
     33       4.6543      0.00000
     34       4.7979      0.00000
 k-point     4 :       0.0000    0.3333    0.0000
  band No.  band energies     occupation
     31       0.4518      1.00000
     32       1.2307      1.00000
     33       4.5520      0.00000
     34       5.2680      0.00000
 k-point     5 :       0.2500    0.3333    0.0000
  band No.  band energies     occupation
     31       0.1871      1.00000
     32       1.0446      1.00000
     33       4.4571      0.00000
     34       5.1982      0.00000
 k-point     6 :       0.5000    0.3333    0.0000
  band No.  band energies     occupation
     31      -0.2140      1.00000
     32       0.4592      1.00000
     33       4.7168      0.00000
     34       4.8742      0.00000
 k-point     7 :       0.0000    0.0000    0.3333
  band No.  band energies     occupation
     31      -0.1805      1.00000
     32       0.9479      1.00000
     33       4.5031      0.00000
     34       4.9876      0.00000
 k-point     8 :       0.2500    0.0000    0.3333
  band No.  band energies     occupation
     31      -0.0748      1.00000
     32       1.0030      1.00000
     33       4.4735      0.00000
     34       5.2173      0.00000
 k-point     9 :       0.5000    0.0000    0.3333
  band No.  band energies     occupation
     31      -0.2269      1.00000
     32       0.7734      1.00000
     33       4.7261      0.00000
     34       4.8938      0.00000
 k-point    10 :       0.0000    0.3333    0.3333
  band No.  band energies     occupation
     31      -0.0450      1.00000
     32       0.5352      1.00000
     33       4.5031      0.00000
     34       4.8071      0.00000
 k-point    11 :       0.2500    0.3333    0.3333
  band No.  band energies     occupation
     31      -0.0007      1.00000
     32       0.9215      1.00000
     33       4.4573      0.00000
     34       5.2150      0.00000
 k-point    12 :       0.5000    0.3333    0.3333
  band No.  band energies     occupation
     31      -0.0772      1.00000
     32       0.8713      1.00000
     33       4.7146      0.00000
     34       5.0255      0.00000
 k-point    13 :       0.0000    0.5000    0.0000
  band No.  band energies     occupation
     31       0.4556      1.00000
     32       1.1680      1.00000
     33       4.5509      0.00000
     34       5.2958      0.00000
 spin component 2
 k-point     1 :       0.0000    0.0000    0.0000
  band No.  band energies     occupation
     31       0.4413      1.00000
     32       1.4331      1.00000
     33       4.5569      0.00000
     34       5.0639      0.00000
 k-point     2 :       0.2500    0.0000    0.0000
  band No.  band energies     occupation
     31       0.2524      1.00000
     32       0.9853      1.00000
     33       4.5217      0.00000
     34       5.1148      0.00000
 k-point     3 :       0.5000    0.0000    0.0000
  band No.  band energies     occupation
     31       0.0046      1.00000
     32       0.2276      1.00000
     33       4.6542      0.00000
     34       4.7979      0.00000
 k-point     4 :       0.0000    0.3333    0.0000
  band No.  band energies     occupation
     31       0.4518      1.00000
     32       1.2307      1.00000
     33       4.5520      0.00000
     34       5.2680      0.00000
 k-point     5 :       0.2500    0.3333    0.0000
  band No.  band energies     occupation
     31       0.1871      1.00000
     32       1.0446      1.00000
     33       4.4571      0.00000
     34       5.1982      0.00000
 k-point     6 :       0.5000    0.3333    0.0000
  band No.  band energies     occupation
     31      -0.2140      1.00000
     32       0.4592      1.00000
     33       4.7168      0.00000
     34       4.8742      0.00000
 k-point     7 :       0.0000    0.0000    0.3333
  band No.  band energies     occupation
     31      -0.1805      1.00000
     32       0.9479      1.00000
     33       4.5031      0.00000
     34       4.9876      0.00000
 k-point     8 :       0.2500    0.0000    0.3333
  band No.  band energies     occupation
     31      -0.0748      1.00000
     32       1.0030      1.00000
     33       4.4734      0.00000
     34       5.2173      0.00000
 k-point     9 :       0.5000    0.0000    0.3333
  band No.  band energies     occupation
     31      -0.2270      1.00000
     32       0.7734      1.00000
     33       4.7261      0.00000
     34       4.8937      0.00000
 k-point    10 :       0.0000    0.3333    0.3333
  band No.  band energies     occupation
     31      -0.0023      1.00000
     32       0.6039      1.00000
     33       4.5081      0.00000
     34       4.6737      0.00000
 k-point    11 :       0.2500    0.3333    0.3333
  band No.  band energies     occupation
     31      -0.0815      1.00000
     32       0.9937      1.00000
     33       4.5590      0.00000
     34       5.1226      0.00000
 k-point    12 :       0.5000    0.3333    0.3333
  band No.  band energies     occupation
     31      -0.2543      1.00000
     32       0.9065      1.00000
     33       4.8031      0.00000
     34       4.9537      0.00000
 k-point    13 :       0.0000    0.5000    0.0000
  band No.  band energies     occupation
     31       0.4555      1.00000
     32       1.1680      1.00000
     33       4.5509      0.00000
     34       5.2957      0.00000
```

The valence top lies at Γ and the conduction bottom at (0.25, 0.333, 0), so the gap is 4.4571 − 1.4331 = 3.024 eV. Among these points the least direct gap is 3.124 eV, at Γ. At the same settings the hybrid thus changes the gap by +0.932 eV. Those settings, with no rVV10, a lower cutoff and fewer points, take the gap from r²SCAN+rVV10+U's 2.039 to 2.092 eV, which no error bar here covers. Against the gap of the spectrum's own bands, HSE06's lies 3.0240 − 2.0390 = 0.9850 eV higher. Moving all their empty levels up by that puts their least direct gap at 2.147 + 0.985 = 3.13 eV.

For an error bar both were run again on a 3×2×2 mesh. First r²SCAN+U, then HSE06:

```
 spin component 1
 k-point     1 :       0.0000    0.0000    0.0000
  band No.  band energies     occupation
     31       0.9906      1.00000
     32       2.0118      1.00000
     33       4.1837      0.00000
     34       4.7845      0.00000
 spin component 1
 k-point     5 :       0.0000    0.0000    0.5000
  band No.  band energies     occupation
     31       0.5138      1.00000
     32       1.3364      1.00000
     33       4.1181      0.00000
     34       4.6430      0.00000
```

```
 spin component 1
 k-point     1 :       0.0000    0.0000    0.0000
  band No.  band energies     occupation
     31       0.4414      1.00000
     32       1.4349      1.00000
     33       4.5525      0.00000
     34       5.0719      0.00000
 spin component 1
 k-point     5 :       0.0000    0.0000    0.5000
  band No.  band energies     occupation
     31      -0.1438      1.00000
     32       0.7466      1.00000
     33       4.4819      0.00000
     34       4.9522      0.00000
```

Here the gaps are 4.1181 − 2.0118 = 2.106 eV and 4.4819 − 1.4349 = 3.047 eV, so the hybrid's change is +0.941 eV. HSE06's gaps on the two meshes differ by |3.0240 − 3.0470| = 0.0230 eV.

Heavy atoms' orbitals make up part of the band edges, so r²SCAN+U was also run with spinors and spin–orbit coupling, self-consistently on a 3×2×2 mesh with the points where the band edges lay without a U added, and with the spins along z. Without the coupling it gave edges that are already printed above. These are the edges with it, where each level holds one electron.

```
 k-point     1 :       0.0000    0.0000    0.0000
  band No.  band energies     occupation
     61       1.0085      1.00000
     62       1.0119      1.00000
     63       1.9333      1.00000
     64       2.0898      1.00000
     65       4.1778      0.00000
     66       4.1875      0.00000
     67       4.7589      0.00000
     68       4.8203      0.00000
 k-point     7 :       0.0000    0.0000    0.5000
  band No.  band energies     occupation
     61       0.5252      1.00000
     62       0.5263      1.00000
     63       1.3444      1.00000
     64       1.3446      1.00000
     65       4.1169      0.00000
     66       4.1184      0.00000
     67       4.6473      0.00000
     68       4.6482      0.00000
```

The gap goes from 4.1181 − 2.0118 = 2.106 eV to 4.1169 − 2.0898 = 2.027 eV, a change of -0.079 eV. Added to HSE06's gap, that gives 2.94 eV. The spectrum below leaves the coupling out.

#### Which transitions are allowed

A transition's oscillator strength along an axis is f = ΔE |r|² / (ħ²/2m), with r the dipole between its two states, read from VASP's file WAVEDER. It is added up over degenerate levels, for one spin. ħ²/2m is 3.810 eV Å². Here and below, physical constants are CODATA's. V1 is the highest filled band and C1 the lowest empty one. Here a transition counts as allowed if f reaches 0.05 along some axis, as forbidden if it stays under 0.001, and as weak in between. These are the lowest at the points of the further run, among those from at most the 11 highest filled bands to at most the 7 lowest empty ones, with r²SCAN+rVV10+U's own energies.

At (0.083, 0, 0):

| ΔE (eV) | From | To | r² along x, y, z (Å²) | f along x | f along y | f along z | Kind |
| --- | --- | --- | --- | --- | --- | --- | --- |
| 2.147 | V1 (Ni d 32%, N p 30% and Br p 28%) | C1 (Ni d 90%) | 0.1798, 0.0000, 0.0001 | 0.1013 | 0.0000 | 0.0000 | allowed |
| 2.829 | V1 (Ni d 32%, N p 30% and Br p 28%) | C2 (Ni d 60% and Br p 15%) | 0.0000, 0.3118, 0.0000 | 0.0000 | 0.2315 | 0.0000 | allowed |
| 3.167 | V2 (N p 55% and Br p 35%) | C1 (Ni d 90%) | 0.0000, 0.2231, 0.0000 | 0.0000 | 0.1855 | 0.0000 | allowed |
| 3.849 | V2 (N p 55% and Br p 35%) | C2 (Ni d 60% and Br p 15%) | 0.4565, 0.0000, 0.2475 | 0.4612 | 0.0000 | 0.2501 | allowed |
| 3.895 | V3 (Br p 68% and N p 18%) | C1 (Ni d 90%) | 0.0000, 0.1871, 0.0000 | 0.0000 | 0.1913 | 0.0000 | allowed |
| 4.237 | V4 (Br p 63% and Ni d 33%) | C1 (Ni d 90%) | 0.0000, 0.2088, 0.0000 | 0.0000 | 0.2322 | 0.0000 | allowed |
| 4.292 | V5 (Ni d 92%) | C1 (Ni d 90%) | 0.0003, 0.0000, 0.0046 | 0.0003 | 0.0000 | 0.0051 | weak |
| 4.318 | V1 (Ni d 32%, N p 30% and Br p 28%) | C3 (Ni d 39%, N s 26% and Br s 12%) | 0.0000, 0.0346, 0.0000 | 0.0000 | 0.0393 | 0.0000 | weak |
| 4.402 | V6 (Ni d 86%) | C1 (Ni d 90%) | 0.0000, 0.0035, 0.0000 | 0.0000 | 0.0040 | 0.0000 | weak |
| 4.417 | V7 (Br p 54% and Ni d 35%) | C1 (Ni d 90%) | 0.1053, 0.0000, 0.1137 | 0.1221 | 0.0000 | 0.1319 | allowed |

At Γ:

| ΔE (eV) | From | To | r² along x, y, z (Å²) | f along x | f along y | f along z | Kind |
| --- | --- | --- | --- | --- | --- | --- | --- |
| 2.177 | V1 (Ni d 32%, N p 31% and Br p 28%) | C1 (Ni d 88% and Br p 11%) | 0.0000, 0.0000, 0.0000 | 0.0000 | 0.0000 | 0.0000 | forbidden |
| 2.753 | V1 (Ni d 32%, N p 31% and Br p 28%) | C2 (Ni d 56% and Br p 13%) | 0.0000, 0.0000, 0.0000 | 0.0000 | 0.0000 | 0.0000 | forbidden |
| 3.197 | V2 (N p 57% and Br p 34%) | C1 (Ni d 88% and Br p 11%) | 0.0000, 0.1871, 0.0000 | 0.0000 | 0.1570 | 0.0000 | allowed |
| 3.772 | V2 (N p 57% and Br p 34%) | C2 (Ni d 56% and Br p 13%) | 0.6854, 0.0000, 0.2796 | 0.6786 | 0.0000 | 0.2768 | allowed |
| 3.946 | V3 (Br p 71% and N p 20%) | C1 (Ni d 88% and Br p 11%) | 0.0000, 0.1927, 0.0000 | 0.0000 | 0.1995 | 0.0000 | allowed |
| 4.133 | V4 (Br p 70% and Ni d 30%) | C1 (Ni d 88% and Br p 11%) | 0.0000, 0.0000, 0.0000 | 0.0000 | 0.0000 | 0.0000 | forbidden |
| 4.240 | V1 (Ni d 32%, N p 31% and Br p 28%) | C3 (Ni d 46% and N s 24%) | 0.0000, 0.0000, 0.0000 | 0.0000 | 0.0000 | 0.0000 | forbidden |
| 4.329 | V5 (Ni d 92%) | C1 (Ni d 88% and Br p 11%) | 0.0000, 0.0000, 0.0000 | 0.0000 | 0.0000 | 0.0000 | forbidden |
| 4.391 | V6 (Br p 89%) | C1 (Ni d 88% and Br p 11%) | 0.1886, 0.0000, 0.2158 | 0.2174 | 0.0000 | 0.2487 | allowed |
| 4.415 | V7 (Ni d 92%) | C1 (Ni d 88% and Br p 11%) | 0.0000, 0.0000, 0.0000 | 0.0000 | 0.0000 | 0.0000 | forbidden |

At (0, 0.5, 0):

| ΔE (eV) | From | To | r² along x, y, z (Å²) | f along x | f along y | f along z | Kind |
| --- | --- | --- | --- | --- | --- | --- | --- |
| 2.417 | V1 (Ni d 38%, N p 28% and Br p 25%) | C1 (Ni d 89% and Br p 10%) | 0.0000, 0.0000, 0.0000 | 0.0000 | 0.0000 | 0.0000 | forbidden |
| 3.172 | V2 (N p 57% and Br p 34%) | C1 (Ni d 89% and Br p 10%) | 0.0000, 0.1992, 0.0000 | 0.0000 | 0.1658 | 0.0000 | allowed |
| 3.185 | V1 (Ni d 38%, N p 28% and Br p 25%) | C2 (Ni d 68% and Br p 15%) | 0.0000, 0.0000, 0.0000 | 0.0000 | 0.0000 | 0.0000 | forbidden |
| 3.941 | V2 (N p 57% and Br p 34%) | C2 (Ni d 68% and Br p 15%) | 0.0522, 0.0000, 0.3398 | 0.0539 | 0.0000 | 0.3514 | allowed |
| 4.084 | V3 (Br p 53% and Ni d 43%) | C1 (Ni d 89% and Br p 10%) | 0.0000, 0.0000, 0.0000 | 0.0000 | 0.0000 | 0.0000 | forbidden |
| 4.253 | V4 (Ni d 90%) | C1 (Ni d 89% and Br p 10%) | 0.0000, 0.0000, 0.0000 | 0.0000 | 0.0000 | 0.0000 | forbidden |
| 4.475 | V5 (Ni d 85% and Br p 10%) | C1 (Ni d 89% and Br p 10%) | 0.0000, 0.0000, 0.0000 | 0.0000 | 0.0000 | 0.0000 | forbidden |
| 4.500 | V6 (Br p 93%) | C1 (Ni d 89% and Br p 10%) | 0.1858, 0.0000, 0.1789 | 0.2194 | 0.0000 | 0.2113 | allowed |
| 4.678 | V7 (Ni d 81% and Br p 17%) | C1 (Ni d 89% and Br p 10%) | 0.0000, 0.0000, 0.0000 | 0.0000 | 0.0000 | 0.0000 | forbidden |
| 4.853 | V3 (Br p 53% and Ni d 43%) | C2 (Ni d 68% and Br p 15%) | 0.0000, 0.0000, 0.0000 | 0.0000 | 0.0000 | 0.0000 | forbidden |

The lowest transition, at (0.083, 0, 0), goes from Ni d 32%, N p 30% and Br p 28% to Ni d 90%. It is allowed, with f = 0.101 along x.

#### The spectrum

These are rows of VASP's imaginary part, every 0.1 eV and then every 0.5, on the 12×8×8 mesh, from just under the gap, before any shift.

```
  frequency dependent IMAGINARY DIELECTRIC FUNCTION (independent particle, no local field effects) density-density
     E(ev)      X         Y         Z        XY        YZ        ZX
    1.900000    0.000000    0.000000    0.000000    0.000000    0.000000    0.000000
    2.000000    0.000000    0.000000    0.000000    0.000000    0.000000    0.000000
    2.100000    0.000000    0.000000    0.000000    0.000000    0.000000    0.000000
    2.200000    0.295848    0.045163    0.001043    0.000000    0.000000    0.000000
    2.300000    1.181540    0.162092    0.063115    0.000000    0.000000    0.000000
    2.400000    1.263175    0.283699    0.093878    0.000000    0.000000    0.000000
    2.500000    1.031923    0.451488    0.080173    0.000000    0.000000   -0.000000
    2.600000    0.836640    1.056242    0.069172    0.000000    0.000000    0.000000
    2.700000    0.656280    2.200279    0.058892    0.000000    0.000000    0.000000
    2.800000    0.391222    1.092827    0.039315    0.000000    0.000000    0.000000
    2.900000    0.408418    0.814183    0.033748    0.000000    0.000000    0.000000
    3.000000    0.434470    0.940880    0.041040    0.000000    0.000000    0.000000
    3.100000    2.237379    1.921322    1.208918    0.000000    0.000000    0.000000
    3.200000    2.402031    5.792524    2.108900    0.000000    0.000000   -0.000000
    3.300000    1.286218    2.524375    1.370812    0.000000    0.000000    0.000000
    3.400000    0.835393    0.724389    0.297680    0.000000    0.000000    0.000000
    3.500000    1.729929    0.614587    0.463760    0.000000    0.000000    0.000000
    3.600000    0.627073    0.152009    0.130795    0.000000    0.000000   -0.000000
    3.700000    0.318719    0.024868    0.126931    0.000000    0.000000    0.000000
    3.800000    0.679709    0.447363    0.931952    0.000000    0.000000    0.000000
    3.900000    2.445803    0.876089    2.689127    0.000000    0.000000   -0.000000
    4.000000    2.782681    1.106062    3.316262    0.000000    0.000000    0.000000
    4.100000    2.181366    2.585626    2.214705    0.000000    0.000000    0.000000
    4.200000    1.604160    4.197134    1.112401    0.000000    0.000000    0.000000
    4.300000    1.281212    4.055470    0.929084    0.000000    0.000000    0.000000
    4.400000    2.078277    4.072885    1.081019    0.000000    0.000000    0.000000
    4.500000    2.345847    5.181438    1.300514    0.000000    0.000000    0.000000
    4.600000    2.293314    4.732296    1.766244    0.000000    0.000000   -0.000000
    4.700000    2.023175    4.052522    1.411842    0.000000    0.000000    0.000000
    4.800000    3.145562    3.751720    1.296725    0.000000    0.000000    0.000000
    4.900000    3.700426    3.533843    1.536333    0.000000    0.000000    0.000000
    5.000000    3.080516    2.821657    1.406910    0.000000    0.000000    0.000000
    5.100000    3.342332    3.293310    1.231793    0.000000    0.000000    0.000000
    5.200000    2.776949    2.486764    1.222251    0.000000    0.000000    0.000000
    5.300000    2.727350    1.984841    1.038070    0.000000    0.000000    0.000000
    5.400000    3.369673    1.631672    1.076852    0.000000    0.000000   -0.000000
    5.500000    3.130286    2.637779    1.137595    0.000000    0.000000   -0.000000
    5.600000    3.418706    2.016055    1.413558    0.000000    0.000000    0.000000
    5.700000    2.486802    1.885215    1.096263    0.000000    0.000000    0.000000
    5.800000    2.759263    2.427625    1.006633    0.000000    0.000000    0.000000
    5.900000    2.699046    2.560528    0.978210    0.000000    0.000000   -0.000000
    6.000000    2.263172    2.203691    1.073314    0.000000    0.000000    0.000000
    6.100000    2.200859    2.146346    1.220676    0.000000    0.000000    0.000000
    6.200000    2.255989    1.751956    1.480983    0.000000    0.000000    0.000000
    6.300000    2.258233    1.824567    1.697007    0.000000    0.000000    0.000000
    6.400000    2.242716    1.634010    1.779289    0.000000    0.000000    0.000000
    6.500000    2.264590    1.268586    1.826296    0.000000    0.000000    0.000000
    6.600000    2.337831    1.256608    1.949690    0.000000    0.000000    0.000000
    6.700000    2.407426    1.251240    2.106145    0.000000    0.000000    0.000000
    6.800000    2.548544    1.462100    2.327132    0.000000    0.000000    0.000000
    6.900000    2.856056    1.508290    2.338634    0.000000    0.000000    0.000000
    7.000000    3.244905    1.523968    2.293657    0.000000    0.000000   -0.000000
    7.100000    3.475183    1.541452    2.313245    0.000000    0.000000    0.000000
    7.200000    3.604155    1.769023    2.706577    0.000000    0.000000    0.000000
    7.300000    3.587367    2.079668    3.132812    0.000000    0.000000    0.000000
    7.400000    3.770692    2.385966    3.532967    0.000000    0.000000   -0.000000
    7.500000    4.156470    2.615848    4.176531    0.000000    0.000000   -0.000000
    7.600000    4.309913    3.121104    4.256242    0.000000    0.000000   -0.000000
    7.700000    4.556761    3.417420    4.366163    0.000000    0.000000   -0.000000
    7.800000    4.470187    3.647736    4.274213    0.000000    0.000000    0.000000
    7.900000    4.255131    3.832914    4.133554    0.000000    0.000000    0.000000
    8.000000    4.064346    4.180033    4.199209    0.000000    0.000000    0.000000
    8.100000    3.820932    4.531775    3.782815    0.000000    0.000000   -0.000000
    8.200000    4.798740    4.970918    4.312105    0.000000    0.000000    0.000000
    8.300000    5.793809    5.226760    4.673331    0.000000    0.000000    0.000000
    8.400000    5.659745    5.376890    4.359377    0.000000    0.000000    0.000000
    8.500000    5.325587    5.572738    4.145002    0.000000    0.000000    0.000000
    8.600000    4.529226    5.746378    3.917960    0.000000    0.000000    0.000000
    8.700000    4.170315    5.809859    3.838616    0.000000    0.000000    0.000000
    8.800000    3.884036    5.542635    3.970346    0.000000    0.000000   -0.000000
    8.900000    3.580050    5.424953    4.250517    0.000000    0.000000    0.000000
    9.000000    3.395812    5.287155    4.570908    0.000000    0.000000   -0.000000
    9.100000    3.404284    5.427705    5.258731    0.000000    0.000000    0.000000
    9.200000    3.610326    5.550641    5.646434    0.000000    0.000000   -0.000000
    9.300000    3.610399    5.487364    5.645403    0.000000    0.000000    0.000000
    9.400000    3.415914    5.285013    5.343583    0.000000    0.000000    0.000000
    9.500000    3.579669    5.066686    5.608748    0.000000    0.000000    0.000000
    9.600000    3.642344    4.691126    5.813547    0.000000    0.000000    0.000000
    9.700000    3.348956    4.454967    5.621374    0.000000    0.000000    0.000000
    9.800000    3.190361    4.220621    5.149587    0.000000    0.000000   -0.000000
    9.900000    3.447741    4.534308    5.168124    0.000000    0.000000    0.000000
   10.000000    3.660195    4.393773    5.236575    0.000000    0.000000    0.000000
   10.100000    4.472931    4.161129    5.656099    0.000000    0.000000    0.000000
   10.200000    4.190488    4.041442    5.190685    0.000000    0.000000   -0.000000
   10.300000    4.187065    4.062215    4.854423    0.000000    0.000000    0.000000
   10.400000    4.205282    3.808243    4.700042    0.000000    0.000000    0.000000
   10.500000    4.302703    3.845057    4.227608    0.000000    0.000000    0.000000
   10.600000    4.670401    4.047535    4.148269    0.000000    0.000000    0.000000
   10.700000    4.387539    4.045542    4.123450    0.000000    0.000000    0.000000
   10.800000    4.719988    4.121446    4.066926    0.000000    0.000000    0.000000
   10.900000    4.173798    3.756823    3.984632    0.000000    0.000000    0.000000
   11.000000    4.110780    3.883754    3.844972    0.000000    0.000000    0.000000
   11.100000    3.910126    3.509617    3.676405    0.000000    0.000000   -0.000000
   11.200000    3.763919    3.288959    3.770406    0.000000    0.000000   -0.000000
   11.300000    3.657448    2.968469    3.795090    0.000000    0.000000    0.000000
   11.400000    3.467990    2.801342    3.658695    0.000000    0.000000    0.000000
   11.500000    3.150242    2.626276    3.479088    0.000000    0.000000    0.000000
   11.600000    3.030147    2.696401    3.240239    0.000000    0.000000    0.000000
   11.700000    3.072772    2.894095    3.059173    0.000000    0.000000    0.000000
   11.800000    3.208300    3.085423    2.907151    0.000000    0.000000   -0.000000
   11.900000    3.273222    3.214945    3.033271    0.000000    0.000000    0.000000
   12.000000    3.090022    3.189010    3.032714    0.000000    0.000000   -0.000000
   12.100000    2.879474    3.139993    3.051993    0.000000    0.000000    0.000000
   12.500000    2.649060    3.237793    2.685541    0.000000    0.000000   -0.000000
   13.000000    2.808697    3.191138    2.261183    0.000000    0.000000   -0.000000
   13.500000    2.217374    2.228301    2.056237    0.000000    0.000000   -0.000000
   14.000000    1.674783    1.820616    1.989787    0.000000    0.000000   -0.000000
   14.500000    1.509032    1.512477    1.783221    0.000000    0.000000    0.000000
   15.000000    1.504274    1.879080    1.875520    0.000000    0.000000    0.000000
   15.500000    1.191703    1.284199    1.485997    0.000000    0.000000   -0.000000
   16.000000    1.106552    1.205766    1.551100    0.000000    0.000000    0.000000
   16.500000    1.009135    1.031840    1.494237    0.000000    0.000000   -0.000000
   17.000000    1.098519    1.022073    1.447348    0.000000    0.000000    0.000000
   17.500000    1.042944    0.948970    1.246924    0.000000    0.000000   -0.000000
   18.000000    0.985199    0.924673    1.303681    0.000000    0.000000    0.000000
   18.500000    0.820422    0.829677    1.033155    0.000000    0.000000    0.000000
   19.000000    0.772807    0.842863    1.007998    0.000000    0.000000   -0.000000
   19.500000    0.684656    0.815286    0.904611    0.000000    0.000000    0.000000
   20.000000    0.600661    0.804964    0.810162    0.000000    0.000000    0.000000
   20.500000    0.588295    0.718253    0.655259    0.000000    0.000000    0.000000
   21.000000    0.569361    0.729439    0.586492    0.000000    0.000000    0.000000
   21.500000    0.500996    0.677438    0.518824    0.000000    0.000000   -0.000000
   22.000000    0.527294    0.609378    0.523747    0.000000    0.000000    0.000000
   22.500000    0.513506    0.529397    0.429508    0.000000    0.000000    0.000000
   23.000000    0.541772    0.502817    0.409601    0.000000    0.000000    0.000000
   23.500000    0.463251    0.448985    0.388504    0.000000    0.000000    0.000000
   24.000000    0.455380    0.441384    0.387152    0.000000    0.000000   -0.000000
```

Every transition under 30 eV was moved up by the 0.985 eV that brings the gap to HSE06's, with its dipole kept, and ε₁ was found again. That takes the mean static permittivity from 4.22 to 3.84, with principal values from 3.56 to 4.02.

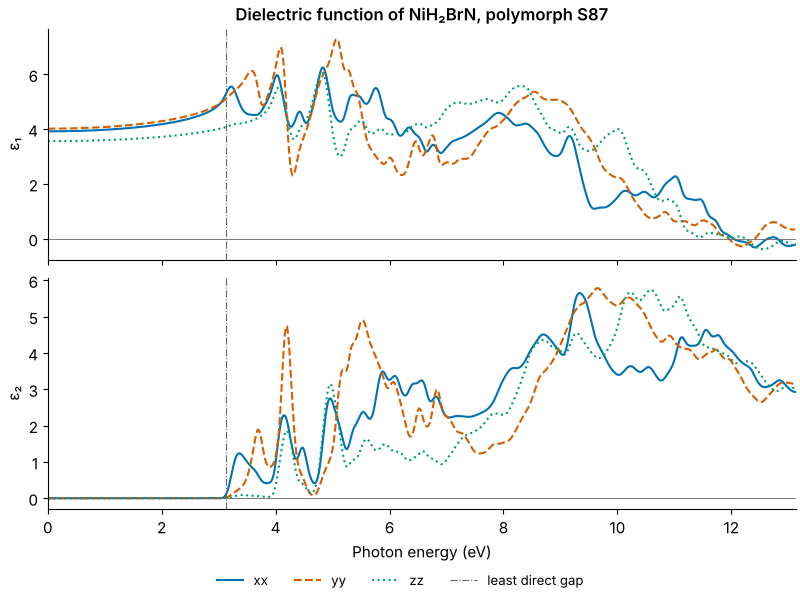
The real (top) and imaginary (bottom) diagonal parts of the dielectric tensor from independent transitions in r²SCAN+rVV10+U, moved up by 0.99 eV to HSE06's gap, smoothed by 0.05 eV.

The table gives the tensor that results, in the axes above, each value as a mean over 0.02 eV. The complex index is n + ik = √ε, the absorption coefficient is α = 4πk/λ, and the reflectance face on is |(√ε − 1)/(√ε + 1)|². In the table n, k and α are those of the mean of the tensor's diagonal, and R is the mean over its three principal polarisations.

| Energy (eV) | ε₁ xx | ε₁ yy | ε₁ zz | ε₂ xx | ε₂ yy | ε₂ zz | n | k | α (1/µm) | R (%) |
| --- | --- | --- | --- | --- | --- | --- | --- | --- | --- | --- |
| 0.0 | 3.92 | 4.02 | 3.56 | 0.00 | 0.00 | 0.00 | 1.958 | 0.000 | 0.00 | 10.5 |
| 0.5 | 3.94 | 4.04 | 3.57 | 0.00 | 0.00 | 0.00 | 1.962 | 0.000 | 0.00 | 10.5 |
| 1.0 | 3.98 | 4.08 | 3.60 | 0.00 | 0.00 | 0.00 | 1.971 | 0.000 | 0.00 | 10.7 |
| 1.5 | 4.06 | 4.16 | 3.65 | 0.00 | 0.00 | 0.00 | 1.989 | 0.000 | 0.00 | 10.9 |
| 2.0 | 4.18 | 4.29 | 3.72 | 0.00 | 0.00 | 0.00 | 2.016 | 0.000 | 0.00 | 11.3 |
| 2.2 | 4.25 | 4.37 | 3.76 | 0.00 | 0.00 | 0.00 | 2.031 | 0.000 | 0.00 | 11.6 |
| 2.3 | 4.29 | 4.41 | 3.78 | 0.00 | 0.00 | 0.00 | 2.040 | 0.000 | 0.00 | 11.7 |
| 2.4 | 4.34 | 4.45 | 3.81 | 0.00 | 0.00 | 0.00 | 2.049 | 0.000 | 0.00 | 11.8 |
| 2.5 | 4.39 | 4.50 | 3.83 | 0.00 | 0.00 | 0.00 | 2.060 | 0.000 | 0.00 | 12.0 |
| 2.6 | 4.45 | 4.56 | 3.86 | 0.00 | 0.00 | 0.00 | 2.072 | 0.000 | 0.00 | 12.2 |
| 2.7 | 4.52 | 4.63 | 3.89 | 0.00 | 0.00 | 0.00 | 2.085 | 0.000 | 0.00 | 12.3 |
| 2.8 | 4.61 | 4.70 | 3.93 | 0.00 | 0.00 | 0.00 | 2.101 | 0.000 | 0.00 | 12.6 |
| 2.9 | 4.72 | 4.79 | 3.96 | 0.00 | 0.00 | 0.00 | 2.119 | 0.000 | 0.00 | 12.8 |
| 3.0 | 4.87 | 4.90 | 4.01 | 0.00 | 0.00 | 0.00 | 2.143 | 0.000 | 0.00 | 13.2 |
| 3.1 | 5.13 | 5.05 | 4.06 | 0.00 | 0.00 | 0.00 | 2.178 | 0.000 | 0.00 | 13.7 |
| 3.2 | 5.67 | 5.27 | 4.13 | 0.43 | 0.07 | 0.00 | 2.241 | 0.037 | 1.20 | 14.6 |
| 3.3 | 5.36 | 5.43 | 4.21 | 1.27 | 0.18 | 0.08 | 2.239 | 0.113 | 3.79 | 14.8 |
| 3.4 | 4.73 | 5.63 | 4.20 | 1.24 | 0.30 | 0.09 | 2.207 | 0.124 | 4.27 | 14.4 |
| 3.5 | 4.53 | 5.99 | 4.25 | 1.02 | 0.51 | 0.08 | 2.223 | 0.121 | 4.29 | 14.5 |
| 3.6 | 4.54 | 6.20 | 4.33 | 0.83 | 1.17 | 0.07 | 2.247 | 0.154 | 5.61 | 14.9 |
| 3.7 | 4.48 | 5.33 | 4.41 | 0.60 | 2.44 | 0.05 | 2.190 | 0.235 | 8.83 | 14.7 |
| 3.8 | 4.85 | 4.81 | 4.57 | 0.39 | 1.00 | 0.04 | 2.180 | 0.109 | 4.21 | 14.0 |
| 3.9 | 5.22 | 5.46 | 4.81 | 0.41 | 0.82 | 0.03 | 2.274 | 0.093 | 3.67 | 15.2 |
| 4.0 | 6.16 | 6.24 | 5.44 | 0.61 | 1.02 | 0.11 | 2.441 | 0.119 | 4.81 | 17.7 |
| 4.1 | 5.41 | 7.57 | 5.46 | 2.20 | 2.31 | 1.28 | 2.509 | 0.385 | 15.98 | 19.4 |
| 4.2 | 4.21 | 3.85 | 4.39 | 2.22 | 5.38 | 2.03 | 2.167 | 0.740 | 31.51 | 18.5 |
| 4.3 | 4.03 | 1.92 | 3.54 | 1.19 | 2.16 | 1.26 | 1.827 | 0.420 | 18.30 | 11.5 |
| 4.4 | 4.78 | 3.22 | 3.93 | 0.82 | 0.71 | 0.25 | 1.999 | 0.148 | 6.59 | 11.3 |
| 4.5 | 4.06 | 3.69 | 4.15 | 1.53 | 0.51 | 0.38 | 2.002 | 0.202 | 9.20 | 11.7 |
| 4.6 | 4.39 | 4.36 | 4.63 | 0.56 | 0.12 | 0.11 | 2.113 | 0.062 | 2.90 | 12.8 |
| 4.7 | 5.20 | 5.16 | 5.44 | 0.31 | 0.04 | 0.19 | 2.295 | 0.040 | 1.90 | 15.5 |
| 4.8 | 6.48 | 5.87 | 6.33 | 1.02 | 0.50 | 1.23 | 2.502 | 0.184 | 8.93 | 18.6 |
| 4.9 | 6.04 | 6.22 | 5.74 | 2.81 | 0.93 | 3.00 | 2.491 | 0.451 | 22.40 | 19.9 |
| 5.0 | 4.60 | 6.87 | 3.73 | 2.79 | 1.20 | 3.24 | 2.311 | 0.521 | 26.42 | 18.6 |
| 5.1 | 4.31 | 7.58 | 2.99 | 2.16 | 3.09 | 2.12 | 2.291 | 0.536 | 27.69 | 17.2 |
| 5.2 | 4.24 | 5.61 | 3.09 | 1.49 | 4.04 | 0.97 | 2.138 | 0.507 | 26.71 | 15.0 |
| 5.3 | 5.43 | 6.71 | 4.11 | 1.52 | 4.75 | 1.08 | 2.383 | 0.514 | 27.61 | 18.3 |
| 5.4 | 5.09 | 5.46 | 4.04 | 1.96 | 4.14 | 0.99 | 2.266 | 0.521 | 28.51 | 17.1 |
| 5.5 | 5.24 | 4.72 | 4.40 | 2.46 | 5.07 | 1.39 | 2.282 | 0.651 | 36.31 | 18.8 |
| 5.6 | 4.82 | 3.49 | 3.99 | 2.25 | 4.75 | 1.76 | 2.137 | 0.682 | 38.74 | 17.7 |
| 5.7 | 5.36 | 3.26 | 3.79 | 2.08 | 4.07 | 1.38 | 2.118 | 0.592 | 34.23 | 16.7 |
| 5.8 | 5.49 | 2.84 | 4.00 | 3.16 | 3.66 | 1.29 | 2.125 | 0.636 | 37.37 | 17.1 |
| 5.9 | 4.50 | 2.56 | 4.00 | 3.67 | 3.39 | 1.55 | 2.044 | 0.702 | 41.95 | 16.8 |
| 6.0 | 4.48 | 3.24 | 3.76 | 3.16 | 2.95 | 1.36 | 2.048 | 0.608 | 36.99 | 15.4 |
| 6.1 | 4.20 | 2.53 | 3.87 | 3.40 | 3.22 | 1.20 | 1.991 | 0.655 | 40.48 | 15.8 |
| 6.2 | 3.76 | 2.43 | 3.84 | 2.86 | 2.56 | 1.28 | 1.919 | 0.581 | 36.52 | 13.9 |
| 6.3 | 4.03 | 2.43 | 3.87 | 2.74 | 1.88 | 1.02 | 1.920 | 0.490 | 31.28 | 12.7 |
| 6.4 | 3.91 | 3.32 | 4.15 | 3.31 | 1.66 | 1.11 | 2.011 | 0.504 | 32.69 | 14.0 |
| 6.5 | 3.81 | 3.68 | 4.23 | 3.16 | 2.90 | 1.15 | 2.061 | 0.583 | 38.43 | 15.6 |
| 6.6 | 3.33 | 2.97 | 4.09 | 3.45 | 1.91 | 1.43 | 1.950 | 0.580 | 38.83 | 14.1 |
| 6.7 | 3.28 | 3.58 | 4.12 | 2.44 | 1.91 | 1.08 | 1.968 | 0.459 | 31.20 | 13.1 |
| 6.8 | 3.48 | 4.11 | 4.21 | 2.92 | 3.39 | 1.01 | 2.069 | 0.590 | 40.67 | 15.8 |
| 6.9 | 2.97 | 2.50 | 4.35 | 2.44 | 2.30 | 0.85 | 1.877 | 0.497 | 34.75 | 12.9 |
| 7.0 | 3.34 | 2.88 | 4.78 | 2.25 | 2.25 | 1.14 | 1.973 | 0.477 | 33.84 | 13.5 |
| 7.1 | 3.59 | 2.68 | 4.96 | 2.25 | 2.09 | 1.28 | 1.992 | 0.471 | 33.86 | 13.6 |
| 7.2 | 3.63 | 2.91 | 4.98 | 2.26 | 1.74 | 1.51 | 2.012 | 0.456 | 33.28 | 13.5 |
| 7.3 | 3.70 | 2.87 | 4.94 | 2.25 | 1.77 | 1.71 | 2.015 | 0.474 | 35.05 | 13.6 |
| 7.4 | 3.83 | 2.92 | 4.90 | 2.24 | 1.54 | 1.78 | 2.023 | 0.458 | 34.35 | 13.4 |
| 7.5 | 3.98 | 3.21 | 4.98 | 2.27 | 1.24 | 1.85 | 2.060 | 0.433 | 32.94 | 13.7 |
| 7.6 | 4.10 | 3.55 | 5.03 | 2.34 | 1.24 | 1.95 | 2.103 | 0.439 | 33.80 | 14.3 |
| 7.7 | 4.26 | 3.86 | 5.13 | 2.42 | 1.27 | 2.14 | 2.150 | 0.452 | 35.27 | 15.1 |
| 7.8 | 4.47 | 4.05 | 5.04 | 2.58 | 1.48 | 2.34 | 2.181 | 0.489 | 38.69 | 15.8 |
| 7.9 | 4.64 | 4.10 | 4.95 | 2.92 | 1.49 | 2.32 | 2.196 | 0.510 | 40.88 | 16.2 |
| 8.0 | 4.53 | 4.35 | 5.06 | 3.28 | 1.56 | 2.29 | 2.221 | 0.535 | 43.38 | 16.8 |
| 8.1 | 4.37 | 4.61 | 5.39 | 3.56 | 1.57 | 2.43 | 2.258 | 0.557 | 45.76 | 17.6 |
| 8.2 | 4.11 | 4.91 | 5.54 | 3.59 | 1.82 | 2.76 | 2.282 | 0.596 | 49.54 | 18.3 |
| 8.3 | 4.17 | 5.09 | 5.58 | 3.61 | 2.13 | 3.18 | 2.315 | 0.642 | 54.02 | 19.0 |
| 8.4 | 4.23 | 5.15 | 5.55 | 3.82 | 2.41 | 3.59 | 2.338 | 0.701 | 59.65 | 19.8 |
| 8.5 | 4.05 | 5.40 | 5.10 | 4.17 | 2.71 | 4.14 | 2.338 | 0.786 | 67.68 | 20.7 |
| 8.6 | 3.90 | 5.40 | 4.78 | 4.37 | 3.22 | 4.28 | 2.327 | 0.850 | 74.08 | 21.3 |
| 8.7 | 3.45 | 5.08 | 4.45 | 4.55 | 3.43 | 4.39 | 2.270 | 0.909 | 80.13 | 21.5 |
| 8.8 | 3.13 | 5.05 | 4.02 | 4.43 | 3.65 | 4.24 | 2.219 | 0.925 | 82.49 | 21.2 |
| 8.9 | 3.00 | 5.08 | 3.96 | 4.24 | 3.88 | 4.13 | 2.207 | 0.926 | 83.50 | 21.1 |
| 9.0 | 3.04 | 5.08 | 3.82 | 4.02 | 4.25 | 4.17 | 2.205 | 0.940 | 85.76 | 21.1 |
| 9.1 | 3.72 | 4.94 | 4.10 | 3.97 | 4.60 | 3.87 | 2.258 | 0.919 | 84.72 | 21.1 |
| 9.2 | 3.79 | 4.68 | 4.07 | 4.97 | 5.02 | 4.38 | 2.295 | 1.043 | 97.22 | 23.2 |
| 9.3 | 2.82 | 4.29 | 3.51 | 5.75 | 5.24 | 4.61 | 2.217 | 1.172 | 110.50 | 24.5 |
| 9.4 | 2.00 | 3.88 | 3.24 | 5.62 | 5.33 | 4.32 | 2.117 | 1.202 | 114.50 | 24.4 |
| 9.5 | 1.24 | 3.68 | 3.18 | 5.21 | 5.59 | 4.11 | 2.044 | 1.216 | 117.06 | 24.4 |
| 9.6 | 1.06 | 3.38 | 3.28 | 4.44 | 5.78 | 3.89 | 1.992 | 1.181 | 114.88 | 23.6 |
| 9.7 | 1.15 | 2.75 | 3.51 | 4.14 | 5.77 | 3.84 | 1.959 | 1.170 | 115.06 | 23.2 |
| 9.8 | 1.12 | 2.45 | 3.77 | 3.82 | 5.51 | 4.02 | 1.940 | 1.147 | 113.90 | 22.8 |
| 9.9 | 1.29 | 2.29 | 3.89 | 3.55 | 5.40 | 4.30 | 1.944 | 1.135 | 113.90 | 22.4 |
| 10.0 | 1.50 | 2.22 | 4.04 | 3.37 | 5.27 | 4.67 | 1.965 | 1.129 | 114.41 | 22.3 |
| 10.1 | 1.79 | 2.19 | 3.88 | 3.46 | 5.49 | 5.38 | 2.009 | 1.189 | 121.69 | 23.2 |
| 10.2 | 1.75 | 1.76 | 3.22 | 3.66 | 5.54 | 5.67 | 1.960 | 1.265 | 130.77 | 24.3 |
| 10.3 | 1.56 | 1.34 | 2.61 | 3.60 | 5.42 | 5.59 | 1.876 | 1.298 | 135.48 | 24.5 |
| 10.4 | 1.66 | 1.13 | 2.57 | 3.42 | 5.26 | 5.38 | 1.844 | 1.271 | 134.01 | 23.9 |
| 10.5 | 1.74 | 0.82 | 2.41 | 3.61 | 5.01 | 5.64 | 1.829 | 1.300 | 138.32 | 24.6 |
| 10.6 | 1.49 | 0.72 | 1.92 | 3.60 | 4.65 | 5.80 | 1.769 | 1.323 | 142.16 | 24.8 |
| 10.7 | 1.53 | 0.76 | 1.45 | 3.31 | 4.41 | 5.57 | 1.710 | 1.295 | 140.43 | 24.0 |
| 10.8 | 1.90 | 0.99 | 1.37 | 3.22 | 4.24 | 5.12 | 1.710 | 1.226 | 134.17 | 22.6 |
| 10.9 | 2.11 | 0.90 | 1.48 | 3.49 | 4.55 | 5.23 | 1.756 | 1.260 | 139.15 | 23.6 |
| 11.0 | 2.29 | 0.56 | 1.35 | 3.68 | 4.29 | 5.24 | 1.735 | 1.269 | 141.50 | 24.0 |
| 11.1 | 2.06 | 0.66 | 0.93 | 4.59 | 4.16 | 5.72 | 1.760 | 1.371 | 154.29 | 26.1 |
| 11.2 | 1.41 | 0.69 | 0.27 | 4.16 | 4.09 | 5.10 | 1.629 | 1.365 | 154.99 | 25.8 |
| 11.3 | 1.42 | 0.51 | 0.21 | 4.18 | 4.04 | 4.81 | 1.600 | 1.358 | 155.56 | 25.8 |
| 11.4 | 1.38 | 0.50 | 0.07 | 4.21 | 3.79 | 4.66 | 1.568 | 1.345 | 155.41 | 25.6 |
| 11.5 | 1.64 | 0.72 | 0.09 | 4.58 | 3.89 | 4.19 | 1.599 | 1.320 | 153.89 | 25.2 |
| 11.6 | 0.78 | 0.57 | 0.25 | 4.60 | 4.03 | 4.15 | 1.554 | 1.371 | 161.20 | 26.1 |
| 11.7 | 0.74 | 0.53 | 0.17 | 4.40 | 4.10 | 4.10 | 1.534 | 1.370 | 162.40 | 26.1 |
| 11.8 | 0.27 | 0.06 | 0.12 | 4.57 | 4.03 | 4.02 | 1.477 | 1.425 | 170.41 | 27.7 |
| 11.9 | 0.20 | 0.18 | 0.10 | 4.19 | 3.81 | 4.00 | 1.443 | 1.387 | 167.25 | 26.8 |
| 12.0 | 0.06 | -0.15 | -0.01 | 4.09 | 3.81 | 3.82 | 1.392 | 1.404 | 170.72 | 27.6 |
| 12.1 | -0.09 | -0.19 | 0.09 | 3.87 | 3.51 | 3.70 | 1.347 | 1.371 | 168.13 | 27.1 |
| 12.2 | -0.12 | -0.30 | 0.06 | 3.74 | 3.25 | 3.77 | 1.317 | 1.362 | 168.45 | 27.2 |
| 12.3 | -0.15 | -0.17 | -0.04 | 3.65 | 2.94 | 3.79 | 1.293 | 1.338 | 166.79 | 26.6 |
| 12.4 | -0.38 | -0.03 | -0.29 | 3.38 | 2.77 | 3.63 | 1.231 | 1.323 | 166.34 | 26.7 |
| 12.5 | -0.23 | 0.20 | -0.39 | 3.11 | 2.60 | 3.44 | 1.208 | 1.264 | 160.12 | 25.2 |
| 12.6 | -0.01 | 0.52 | -0.39 | 3.05 | 2.73 | 3.20 | 1.231 | 1.215 | 155.19 | 23.8 |
| 12.7 | 0.06 | 0.59 | -0.31 | 3.09 | 2.90 | 3.03 | 1.249 | 1.204 | 154.93 | 23.4 |
| 12.8 | 0.05 | 0.60 | -0.12 | 3.24 | 3.11 | 2.91 | 1.278 | 1.208 | 156.66 | 23.3 |
| 12.9 | -0.23 | 0.45 | -0.06 | 3.23 | 3.21 | 3.05 | 1.269 | 1.248 | 163.15 | 24.4 |
| 13.0 | -0.27 | 0.36 | -0.12 | 3.04 | 3.17 | 3.04 | 1.240 | 1.244 | 163.94 | 24.6 |
| 13.1 | -0.21 | 0.33 | -0.28 | 2.89 | 3.14 | 3.03 | 1.218 | 1.240 | 164.64 | 24.7 |
| 13.5 | -0.11 | -0.01 | -0.38 | 2.65 | 3.24 | 2.66 | 1.159 | 1.230 | 168.24 | 25.0 |
| 14.0 | -0.66 | -0.74 | -0.41 | 2.76 | 3.16 | 2.25 | 1.046 | 1.302 | 184.81 | 28.8 |
| 14.5 | -0.76 | -0.89 | -0.21 | 2.21 | 2.22 | 2.05 | 0.901 | 1.197 | 175.97 | 28.6 |
| 15.0 | -0.64 | -0.65 | -0.24 | 1.66 | 1.82 | 1.96 | 0.829 | 1.096 | 166.57 | 27.4 |
| 15.5 | -0.32 | -0.15 | 0.05 | 1.52 | 1.55 | 1.84 | 0.866 | 0.944 | 148.32 | 21.1 |
| 16.0 | -0.27 | -0.33 | -0.17 | 1.48 | 1.87 | 1.84 | 0.864 | 1.001 | 162.33 | 22.9 |
| 16.5 | -0.31 | -0.57 | -0.12 | 1.18 | 1.26 | 1.48 | 0.714 | 0.917 | 153.37 | 24.9 |
| 17.0 | -0.12 | -0.28 | -0.01 | 1.10 | 1.21 | 1.55 | 0.760 | 0.846 | 145.78 | 20.7 |
| 17.5 | 0.02 | -0.13 | 0.03 | 1.02 | 1.03 | 1.51 | 0.762 | 0.779 | 138.10 | 18.2 |
| 18.0 | 0.00 | -0.08 | -0.16 | 1.10 | 1.02 | 1.44 | 0.745 | 0.797 | 145.43 | 19.1 |
| 18.5 | -0.06 | -0.11 | -0.18 | 1.03 | 0.94 | 1.23 | 0.692 | 0.771 | 144.48 | 20.0 |
| 19.0 | -0.02 | -0.02 | -0.09 | 0.98 | 0.92 | 1.31 | 0.716 | 0.747 | 143.86 | 18.3 |
| 19.5 | 0.00 | 0.11 | -0.12 | 0.82 | 0.83 | 1.04 | 0.669 | 0.670 | 132.46 | 17.2 |
| 20.0 | 0.04 | 0.08 | -0.14 | 0.77 | 0.83 | 1.00 | 0.656 | 0.660 | 133.77 | 17.4 |
| 20.5 | 0.00 | 0.13 | -0.16 | 0.68 | 0.82 | 0.90 | 0.629 | 0.636 | 132.15 | 17.9 |
| 21.0 | 0.12 | 0.10 | -0.15 | 0.60 | 0.80 | 0.81 | 0.615 | 0.597 | 127.16 | 17.1 |
| 21.5 | 0.18 | 0.18 | -0.07 | 0.59 | 0.72 | 0.66 | 0.614 | 0.534 | 116.35 | 15.4 |
| 22.0 | 0.20 | 0.17 | -0.03 | 0.57 | 0.74 | 0.58 | 0.613 | 0.514 | 114.70 | 14.9 |
| 22.5 | 0.25 | 0.11 | 0.06 | 0.50 | 0.67 | 0.52 | 0.600 | 0.470 | 107.22 | 13.9 |
| 23.0 | 0.30 | 0.15 | 0.07 | 0.53 | 0.61 | 0.52 | 0.614 | 0.450 | 104.92 | 12.8 |
| 23.5 | 0.35 | 0.15 | 0.14 | 0.52 | 0.53 | 0.43 | 0.611 | 0.402 | 95.86 | 11.8 |
| 24.0 | 0.30 | 0.19 | 0.18 | 0.55 | 0.50 | 0.41 | 0.617 | 0.394 | 95.92 | 11.2 |
| 24.5 | 0.29 | 0.24 | 0.24 | 0.46 | 0.45 | 0.39 | 0.618 | 0.351 | 87.21 | 9.9 |
| 25.0 | 0.32 | 0.29 | 0.30 | 0.45 | 0.44 | 0.39 | 0.645 | 0.332 | 84.04 | 8.4 |

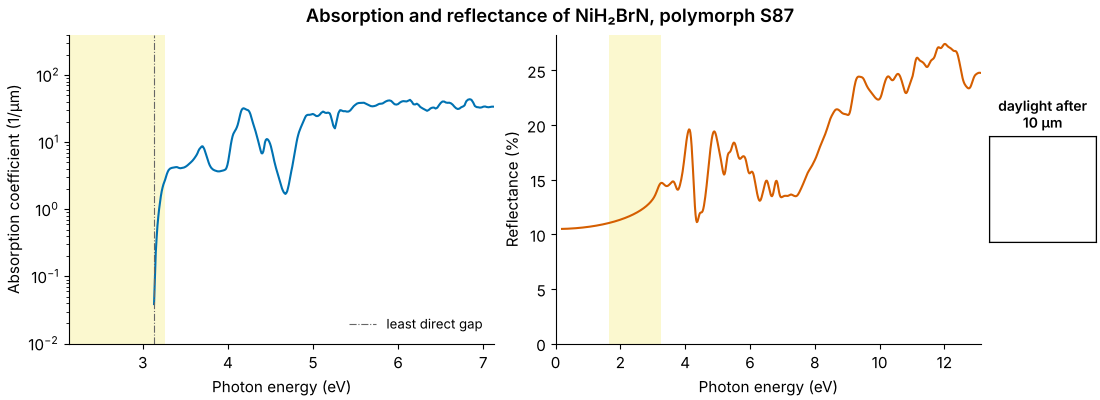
The absorption coefficient of the mean permittivity (left), and the reflectance face on as a mean over polarisations, smoothed by 0.05 eV (middle), moved up by 0.99 eV to HSE06's gap. Yellow marks the visible range. The square is the colour of daylight after 10 µm of the crystal, with no loss to reflection.

Daylight that has passed 10 µm of the crystal has the CIELAB coordinates L* 100, a* 0, b* 0, which is colourless. With no shift it has L* 64, a* 72, b* 111, which is orange. Daylight and the eye are the CIE's standards, D65 and the observer of 1931. Excitons, which are left out, absorb below the gap, and so could colour it.

These are the most prominent peaks of the mean ε₂ between bands below 13 eV, after smoothing by 0.1 eV. The shares are those of the transitions within 0.25 eV of each, by the shells on which they start and end.

| Energy (eV) | ε₂ | Largest shares |
| --- | --- | --- |
| 3.66 | 0.74 | Ni d → Ni d 31%, N p → Ni d 29% and Br p → Ni d 21% |
| 4.18 | 2.30 | N p → Ni d 27%, Ni d → Ni d 25% and Br p → Ni d 18% |
| 5.56 | 2.78 | Br p → Ni d 36%, Ni d → Ni d 31% and N p → Ni d 9% |
| 9.36 | 5.05 | many pairs of shells |
| 10.24 | 4.86 | Ni d → Br d 8% |

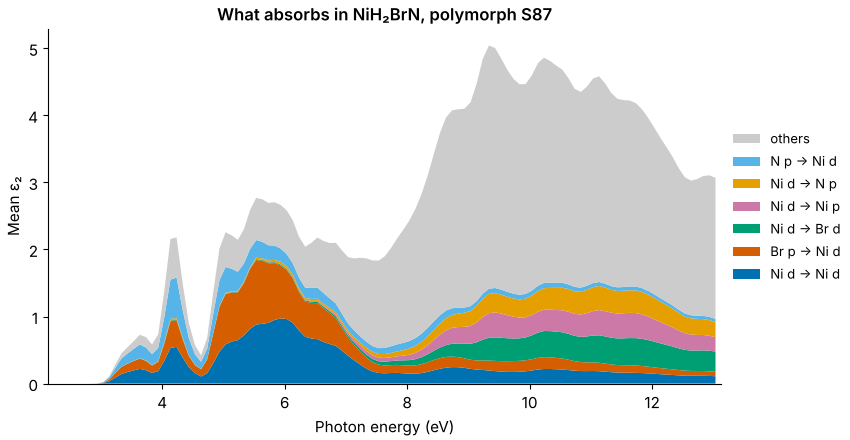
The mean ε₂, moved up by 0.99 eV to HSE06's gap, smoothed by 0.1 eV and split by the shells on which its transitions start and end. The shares are those at the coarser mesh's points, by the states' weights in the atoms' spheres.

#### Energy loss and films

A fast electron loses energy in proportion to −Im(1/ε), which peaks at a plasmon, where ε₁ passes through zero. A peak at which ε₁ stays far from zero comes from transitions between bands, and the main plasmon can lie above the range shown. Local fields, which are left out, move such peaks, and transitions above 30 eV count here only by their static part. The curve is highest near the end of its range, and isn't reliable there, since local fields can damp such a rise strongly and the calculated bands are running out.

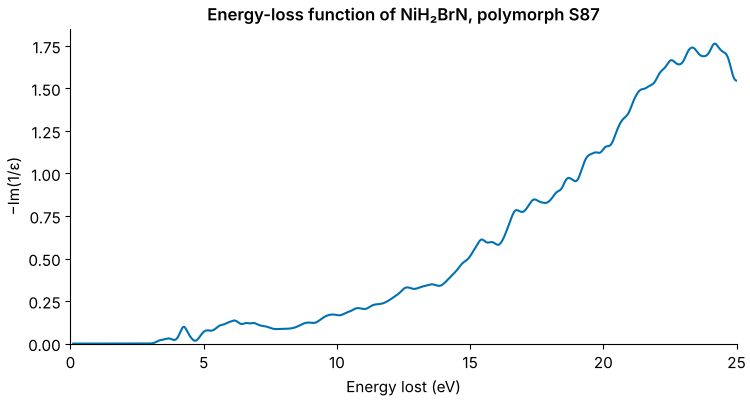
The loss function of the mean permittivity, as fast electrons would see it at small angles, moved up by 0.99 eV to HSE06's gap, smoothed by 0.1 eV.

| Peak (eV) | −Im(1/ε) | ε₁ there | ε₂ there |
| --- | --- | --- | --- |
| 24.18 | 1.76 | 0.22 | 0.45 |

A free-standing film of thickness d passes the share |(1 − r²) e^(iδ) / (1 − r² e^(2iδ))|² of the light, with r = (√ε − 1)/(√ε + 1) and δ = 2π √ε d/λ. The table gives it in %, for the mean permittivity.

| Wavelength (nm) | 50 nm | 200 nm | 1000 nm |
| --- | --- | --- | --- |
| 193 | 16.0 | 0.1 | 0.0 |
| 248 | 20.9 | 0.4 | 0.0 |
| 355 | 51.2 | 27.8 | 1.0 |
| 405 | 58.3 | 89.0 | 65.9 |
| 486 | 62.8 | 71.0 | 61.5 |
| 589 | 68.7 | 66.7 | 91.8 |
| 656 | 72.2 | 80.6 | 92.2 |
| 1064 | 85.9 | 78.0 | 75.2 |
| 1550 | 92.6 | 65.3 | 65.6 |
| 2500 | 97.0 | 73.2 | 66.6 |

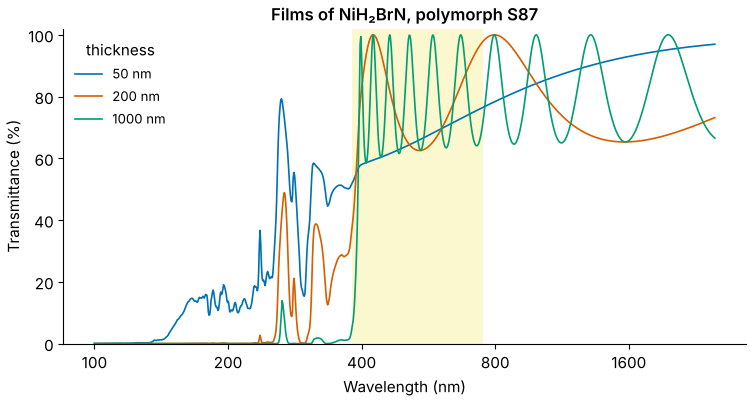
The transmittance of free-standing films of fine grains, with their interference fringes, moved up by 0.99 eV to HSE06's gap. Yellow marks the visible range.

#### Refractive index

Under the gap the principal indices are the roots of the tensor's eigenvalues, and the birefringence is the greatest less the least. The lattice's part, which lowers the index in the infrared, is left out.

| Wavelength (nm) | Least | Middle | Greatest | Mean | Birefringence |
| --- | --- | --- | --- | --- | --- |
| 486 | 1.961 | 2.103 | 2.129 | 2.064 | 0.168 |
| 589 | 1.934 | 2.054 | 2.081 | 2.023 | 0.147 |
| 656 | 1.924 | 2.037 | 2.064 | 2.008 | 0.140 |
| 1064 | 1.901 | 2.000 | 2.026 | 1.975 | 0.125 |
| 1550 | 1.894 | 1.989 | 2.015 | 1.966 | 0.121 |
| 2500 | 1.890 | 1.984 | 2.009 | 1.961 | 0.119 |
| 5000 | 1.888 | 1.981 | 2.006 | 1.958 | 0.118 |

The Abbe number is (n₅₈₉ − 1)/(n₄₈₆ − n₆₅₆) = 1.0228/0.05614 = 18. Infrared phonons and excitons, which are missing, would both lower it.

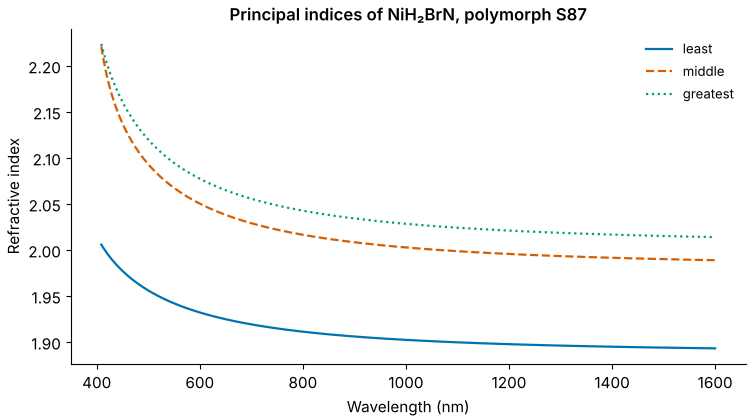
The three principal refractive indices where the crystal doesn't absorb by direct transitions, moved up by 0.99 eV to HSE06's gap. The lattice's part is left out.

Up to 2.35 eV the mean permittivity fits Sellmeier's form n² = 2.6477 + 1.1878 λ²/(λ² − 0.06243), with λ in µm, and misses by 2.4e-04 as a root mean square. From it come the group index, n − λ dn/dλ, and the dispersion of the group velocity, λ³/(2πc²) d²n/dλ². The lattice's part, which turns the dispersion negative in the infrared, is left out.

| Wavelength (nm) | Index | Group index | Dispersion (fs²/mm) |
| --- | --- | --- | --- |
| 589 | 2.024 | 2.181 | 622 |
| 656 | 2.009 | 2.127 | 493 |
| 1064 | 1.976 | 2.013 | 225 |
| 1550 | 1.967 | 1.983 | 141 |
| 2500 | 1.961 | 1.968 | 83 |

#### As a solar absorber

A film of thickness d with a mirror behind it absorbs the share 1 − exp(−2αd) of each energy in the standard spectrum AM1.5G (ASTM G173, 1000 W/m²), which gives its short-circuit current J. Its dark current is taken as the emission of a perfect absorber with its gap of 3.0240 eV, without spin–orbit coupling, at 300 K: J₀ = 2πq (kT)³ (x² + 2x + 2) exp(−x)/(h³c²) = 6.02e-45 mA/cm², with q the electron's charge and x the gap over kT. So a weak edge lowers the current, and isn't allowed to raise the open-circuit voltage, V = kT ln(J/J₀ + 1)/q. The efficiency is the greatest power on the diode's curve, J × V × the fill factor, over the sunlight's. All the sunlight above the gap would give 1.7 mA/cm² and 4.3%, which is Shockley and Queisser's limit. Defects, reflection and transport are left out.

| Thickness (nm) | J (mA/cm²) | Share of the light above the gap (%) | V (V) | Fill factor | Efficiency (%) |
| --- | --- | --- | --- | --- | --- |
| 50 | 0.38 | 22 | 2.607 | 0.945 | 0.9 |
| 100 | 0.62 | 36 | 2.620 | 0.945 | 1.5 |
| 200 | 0.87 | 51 | 2.629 | 0.945 | 2.2 |
| 500 | 1.09 | 63 | 2.635 | 0.945 | 2.7 |
| 1000 | 1.15 | 67 | 2.636 | 0.945 | 2.9 |
| 2000 | 1.19 | 69 | 2.637 | 0.945 | 3.0 |
| 5000 | 1.22 | 70 | 2.637 | 0.945 | 3.0 |

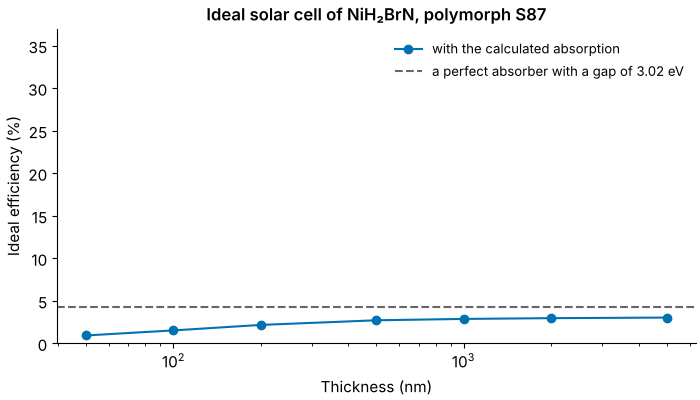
An ideal solar cell's efficiency against the film's thickness, with two passes of the light and a perfect absorber's dark current.

#### Error bars

Each value was found again from the coarser mesh's spectrum, and with the gap raised by its own error bar. Its error bar is the root of the sum of the two changes' squares. That covers the sampling of the Brillouin zone alone. The last column has each value with r²SCAN+rVV10+U's own gap, and so shows how much it hangs on the functional. Neither covers excitons, local fields or the lattice's motion.

|  | Finer mesh | Coarser mesh | Gap raised by its error bar | ± | With no shift |
| --- | --- | --- | --- | --- | --- |
| Mean electronic permittivity after the shift | 3.835 | 3.833 | 3.827 | 0.008 | 4.224 |
| Least principal permittivity | 3.563 | 3.560 | 3.556 | 0.007 | 3.873 |
| Greatest principal permittivity | 4.021 | 4.019 | 4.012 | 0.009 | 4.458 |
| Mean index at 589 nm | 2.0228 | 2.0218 | 2.0199 | 0.0030 | – |
| Birefringence at 589 nm without local fields | 0.1466 | 0.1468 | 0.1456 | 0.0010 | – |
| Abbe number | 18.2 | 18.4 | 18.5 | 0.3 | – |
| Energy at which absorption first reaches 1 per µm (eV) | 3.192 | 3.207 | 3.214 | 0.028 | 2.225 |
| Absorption 0.5 eV above the least direct gap (1/µm) | 6.47 | 6.98 | 6.51 | 0.52 | 4.62 |
| Absorption 1 eV above the least direct gap (1/µm) | 22.36 | 22.34 | 22.48 | 0.12 | 16.58 |
| Ideal solar efficiency of a 500 nm film (%) | 2.72 | 2.63 | 2.60 | 0.15 | 15.96 |
| Ideal solar efficiency of a 2 µm film (%) | 2.97 | 2.93 | 2.84 | 0.13 | 17.68 |
| Solar limit of a perfect absorber with the same gap (%) | 4.33 | 4.33 | 4.07 | 0.26 | 21.99 |
| Reflectance at 589 nm (%) | 11.45 | 11.43 | 11.41 | 0.04 | 14.30 |

The error bar of HSE06's gaps is the 0.0230 eV between its two meshes, and covers the mesh alone.

#### Limits

The least gap is 0.11 eV under the least direct one, and absorption between the two, which needs a phonon, is left out.

The shift rests on HSE06. Another hybrid can give another gap, which the error bars don't cover.

Tetrahedra give too little absorption just above a light band's edge, and that converges slowly with the mesh. So the onset may be too high, and any thin film's efficiency too low, by more than their error bars.

Local fields differ between the axes, so they can change the birefringence by far more than its error bar here. A self-consistent response to a field includes them, and this spectrum doesn't.

Transitions within an open shell (d–d or f–f), which are weak but can set a crystal's colour, aren't described by independent electrons. Nor are the multiplets and the pull of a hole left in such a shell, so an edge that starts on one is rough.



Further known sources of error: the limited number of empty bands; the mesh of k-points or wave vectors.

## Carrier masses of NiH2BrN (S87)

The bands are VASP's, in r²SCAN, with a Hubbard U where the polymorph has one.

The values are those of state S87, which stands for the polymorph.

### The bands

The cell, in Å, is the one relaxed in r²SCAN+rVV10, with 10 atoms. Tensors below are in its Cartesian frame, directions in square brackets are the nearest short multiples of its vectors, within 8°, and k-points are fractions of its reciprocal vectors.

```
    0.0000     3.7618     0.0000
    0.0000     0.0000     5.7937
    5.8419     0.0000     0.0000
```

The density was found in r²SCAN+U without spin–orbit coupling, in VASP, with plane waves to 500 eV on a 7×5×5 mesh. rVV10, which serves the forces, is left out. U − J is 2.2 eV on Ni d, as fixed by matching HSE06's moment in this compound. The moments were started opposed, as in the lowest of the calculated orders that fit this cell, and the cell ended with 0.0 μB. That state is kept at every temperature.

VASP printed these iterations, with the energy, its change and the residuals:

```
       N       E                     dE             d eps       ncg     rms          rms(c)
DAV:   1     0.699088620273E+03    0.69909E+03   -0.36545E+04 13943   0.250E+03
DAV:   2    -0.298220574891E+02   -0.72891E+03   -0.68898E+03 13351   0.985E+02
DAV:   3    -0.107908799895E+03   -0.78087E+02   -0.76608E+02 13637   0.331E+02
DAV:   4    -0.112207579860E+03   -0.42988E+01   -0.42308E+01 13343   0.870E+01
DAV:   5    -0.112437047712E+03   -0.22947E+00   -0.22828E+00 12672   0.159E+01
DAV:   6    -0.112452654868E+03   -0.15607E-01   -0.15587E-01 12487   0.399E+00    0.310E+01
DAV:   7    -0.857491586959E+02    0.26703E+02   -0.72442E+01 12552   0.294E+02    0.128E+01
DAV:   8    -0.857480765301E+02    0.10822E-02   -0.51355E+00 12944   0.720E+01    0.792E+00
DAV:   9    -0.860638748827E+02   -0.31580E+00   -0.23057E+00 13672   0.418E+01    0.463E+00
DAV:  10    -0.862534472957E+02   -0.18957E+00   -0.61046E-01 13408   0.334E+01    0.252E+00
DAV:  11    -0.863055991930E+02   -0.52152E-01   -0.25408E-01 13056   0.176E+01    0.126E+00
DAV:  12    -0.863166765292E+02   -0.11077E-01   -0.73564E-02 12080   0.169E+01    0.383E-01
DAV:  13    -0.863193650724E+02   -0.26885E-02   -0.87596E-03 12408   0.333E+00    0.185E-01
DAV:  14    -0.863201687300E+02   -0.80366E-03   -0.12355E-03 13584   0.109E+00    0.813E-02
DAV:  15    -0.863203616863E+02   -0.19296E-03   -0.23692E-04 11392   0.650E-01    0.352E-02
DAV:  16    -0.863203625048E+02   -0.81851E-06   -0.33437E-05  6848   0.386E-01    0.165E-02
DAV:  17    -0.863203458135E+02    0.16691E-04   -0.81874E-05  7112   0.198E-01    0.916E-03
DAV:  18    -0.863203441160E+02    0.16975E-05   -0.10175E-05  5048   0.163E-01
   1 F= -.86320344E+02 E0= -.86320344E+02  d E =-.604126E-94  mag=     0.0000
```

Transport needs the bands' slopes within a few kT of each edge, which a uniform mesh smooths over where a valley is narrow. So the levels were found on a 12×8×8 mesh, and its spacing was then halved, up to three times, wherever a band bends sharply near an edge. That gave 325 distinct k-points, 238 of them on the uniform mesh. 4 valence and 4 conduction levels come within 1.2 eV of the edges, and BoltzTraP2 fitted each by a Fourier series that reaches 86 Å in real space. The density, the levels and the fit took 476 s on 16 CPUs (Intel Xeon).

These are the levels in eV that VASP returned at the 160 k-points that come nearest to either edge, with the nearest first. V1 is the highest valence level and C1 the lowest conduction level.

| k | V3 | V2 | V1 | C1 | C2 | C3 |
| --- | --- | --- | --- | --- | --- | --- |
| (0, 0, 0) | 0.9882 | 2.0070 | 2.0070 | 4.1848 | 4.1848 | 4.7832 |
| (0.042, 0, 0) | 0.9846 | 2.0051 | 2.0051 | 4.1714 | 4.1714 | 4.7999 |
| (0.167, 0.25, 0.25) | 0.7431 | 1.5837 | 1.6501 | 4.0514 | 4.1318 | 4.7561 |
| (0.167, 0.25, −0.25) | 0.7431 | 1.5837 | 1.6501 | 4.0514 | 4.1318 | 4.7561 |
| (0.167, 0.25, 0.125) | 0.8663 | 1.7516 | 1.7879 | 4.0551 | 4.1106 | 4.8402 |
| (0.167, 0.25, −0.125) | 0.8663 | 1.7516 | 1.7879 | 4.0551 | 4.1106 | 4.8402 |
| (0, 0.062, 0) | 0.9889 | 1.9971 | 1.9971 | 4.1846 | 4.1846 | 4.7968 |
| (0.167, 0.375, 0.125) | 0.8634 | 1.7159 | 1.7424 | 4.0573 | 4.0933 | 4.8559 |
| (0.167, 0.375, −0.125) | 0.8634 | 1.7159 | 1.7424 | 4.0573 | 4.0933 | 4.8559 |
| (0.042, 0.062, 0) | 0.9852 | 1.9956 | 1.9956 | 4.1707 | 4.1707 | 4.8121 |
| (0.167, 0.125, 0.25) | 0.6962 | 1.6563 | 1.6993 | 4.0607 | 4.1187 | 4.8125 |
| (0.167, 0.125, −0.25) | 0.6962 | 1.6563 | 1.6993 | 4.0607 | 4.1187 | 4.8125 |
| (0.083, 0, 0) | 0.9721 | 1.9906 | 1.9906 | 4.1407 | 4.1407 | 4.8394 |
| (0.167, 0.375, 0.25) | 0.7642 | 1.5259 | 1.5776 | 4.0641 | 4.1196 | 4.7410 |
| (0.167, 0.375, −0.25) | 0.7642 | 1.5259 | 1.5776 | 4.0641 | 4.1196 | 4.7410 |
| (0, 0, 0.062) | 0.9460 | 1.9881 | 1.9881 | 4.1822 | 4.1822 | 4.7819 |
| (0.167, 0.5, 0) | 0.8933 | 1.7794 | 1.7794 | 4.0664 | 4.0664 | 4.9253 |
| (0.042, 0, 0.062) | 0.9448 | 1.9859 | 1.9859 | 4.1690 | 4.1690 | 4.7988 |
| (0.167, 0.125, 0.375) | 0.6387 | 1.5062 | 1.5425 | 4.0688 | 4.1090 | 4.7939 |
| (0.167, 0.125, −0.375) | 0.6387 | 1.5062 | 1.5425 | 4.0688 | 4.1090 | 4.7939 |
| (0.167, 0.375, 0) | 0.8953 | 1.7941 | 1.7941 | 4.0696 | 4.0696 | 4.9207 |
| (0, 0.062, 0.062) | 0.9494 | 1.9712 | 1.9839 | 4.1816 | 4.1824 | 4.7700 |
| (0, 0.062, −0.062) | 0.9494 | 1.9712 | 1.9839 | 4.1816 | 4.1824 | 4.7700 |
| (0.25, 0.25, 0.25) | 0.7153 | 1.5751 | 1.6288 | 4.0704 | 4.1786 | 4.7823 |
| (0.25, 0.25, −0.25) | 0.7153 | 1.5751 | 1.6288 | 4.0704 | 4.1786 | 4.7823 |
| (0.083, 0.062, 0) | 0.9724 | 1.9825 | 1.9825 | 4.1396 | 4.1396 | 4.8481 |
| (0.167, 0.125, 0.125) | 0.8519 | 1.7942 | 1.8192 | 4.0714 | 4.1146 | 4.8484 |
| (0.167, 0.125, −0.125) | 0.8519 | 1.7942 | 1.8192 | 4.0714 | 4.1146 | 4.8484 |
| (0.167, 0.25, 0.375) | 0.6340 | 1.4048 | 1.4645 | 4.0717 | 4.1326 | 4.6994 |
| (0.167, 0.25, −0.375) | 0.6340 | 1.4048 | 1.4645 | 4.0717 | 4.1326 | 4.6994 |
| (0.042, 0.062, 0.062) | 0.9476 | 1.9698 | 1.9819 | 4.1674 | 4.1696 | 4.7870 |
| (0.042, 0.062, −0.062) | 0.9476 | 1.9698 | 1.9819 | 4.1674 | 4.1696 | 4.7870 |
| (0.167, 0.5, 0.125) | 0.8509 | 1.7114 | 1.7114 | 4.0727 | 4.0727 | 4.8857 |
| (0.25, 0.375, 0.125) | 0.7528 | 1.6333 | 1.6529 | 4.0758 | 4.1270 | 4.8184 |
| (0.25, 0.375, −0.125) | 0.7528 | 1.6333 | 1.6529 | 4.0758 | 4.1270 | 4.8184 |
| (0.25, 0.25, 0.125) | 0.7778 | 1.6197 | 1.6465 | 4.0782 | 4.1539 | 4.7894 |
| (0.25, 0.25, −0.125) | 0.7778 | 1.6197 | 1.6465 | 4.0782 | 4.1539 | 4.7894 |
| (0.167, 0.25, 0) | 0.9008 | 1.8267 | 1.8267 | 4.0800 | 4.0800 | 4.9069 |
| (0.083, 0, 0.062) | 0.9379 | 1.9718 | 1.9718 | 4.1391 | 4.1391 | 4.8386 |
| (0.167, 0, 0.5) | 0.6533 | 1.4876 | 1.4876 | 4.0824 | 4.0824 | 4.8478 |
| (0.167, 0, 0.375) | 0.6258 | 1.5582 | 1.5582 | 4.0836 | 4.0836 | 4.8579 |
| (0.25, 0.125, 0.25) | 0.6836 | 1.5879 | 1.6232 | 4.0842 | 4.1601 | 4.7954 |
| (0.25, 0.125, −0.25) | 0.6836 | 1.5879 | 1.6232 | 4.0842 | 4.1601 | 4.7954 |
| (0.125, 0.312, 0.062) | 0.9365 | 1.8111 | 1.8309 | 4.0842 | 4.1023 | 4.8910 |
| (0.125, 0.312, −0.062) | 0.9365 | 1.8111 | 1.8309 | 4.0842 | 4.1023 | 4.8910 |
| (0, 0.125, 0) | 0.9908 | 1.9688 | 1.9688 | 4.1837 | 4.1837 | 4.8307 |
| (0.083, 0.062, 0.062) | 0.9415 | 1.9580 | 1.9686 | 4.1352 | 4.1409 | 4.8271 |
| (0.083, 0.062, −0.062) | 0.9415 | 1.9580 | 1.9686 | 4.1352 | 4.1409 | 4.8271 |
| (0.042, 0.125, 0) | 0.9869 | 1.9685 | 1.9685 | 4.1693 | 4.1693 | 4.8427 |
| (0.25, 0.5, 0) | 0.7378 | 1.6602 | 1.6602 | 4.0856 | 4.0856 | 4.8514 |
| (0.125, 0.25, 0.062) | 0.9357 | 1.8408 | 1.8625 | 4.0862 | 4.1074 | 4.8790 |
| (0.125, 0.25, −0.062) | 0.9357 | 1.8408 | 1.8625 | 4.0862 | 4.1074 | 4.8790 |
| (0.25, 0.375, 0.25) | 0.7153 | 1.5695 | 1.6107 | 4.0880 | 4.1650 | 4.7894 |
| (0.25, 0.375, −0.25) | 0.7153 | 1.5695 | 1.6107 | 4.0880 | 4.1650 | 4.7894 |
| (0.167, 0, 0.25) | 0.6696 | 1.7015 | 1.7015 | 4.0886 | 4.0886 | 4.8748 |
| (0.167, 0.125, 0.5) | 0.6309 | 1.4491 | 1.4491 | 4.0890 | 4.0890 | 4.8113 |
| (0.125, 0.188, 0.062) | 0.9334 | 1.8720 | 1.8923 | 4.0908 | 4.1119 | 4.8689 |
| (0.125, 0.188, −0.062) | 0.9334 | 1.8720 | 1.8923 | 4.0908 | 4.1119 | 4.8689 |
| (0.167, 0.5, 0.25) | 0.7538 | 1.5240 | 1.5240 | 4.0913 | 4.0913 | 4.7746 |
| (0.167, 0.375, 0.375) | 0.6523 | 1.3073 | 1.3586 | 4.0921 | 4.1394 | 4.6316 |
| (0.167, 0.375, −0.375) | 0.6523 | 1.3073 | 1.3586 | 4.0921 | 4.1394 | 4.6316 |
| (0.125, 0.312, 0) | 0.9465 | 1.8421 | 1.8421 | 4.0930 | 4.0930 | 4.9317 |
| (0.25, 0.375, 0) | 0.7468 | 1.6551 | 1.6551 | 4.0934 | 4.0934 | 4.8399 |
| (0.25, 0.125, 0.375) | 0.6358 | 1.5517 | 1.5841 | 4.0938 | 4.1460 | 4.8299 |
| (0.25, 0.125, −0.375) | 0.6358 | 1.5517 | 1.5841 | 4.0938 | 4.1460 | 4.8299 |
| (0.083, 0.125, 0) | 0.9734 | 1.9596 | 1.9596 | 4.1367 | 4.1367 | 4.8701 |
| (0, 0.125, 0.062) | 0.9568 | 1.9367 | 1.9590 | 4.1804 | 4.1819 | 4.7806 |
| (0, 0.125, −0.062) | 0.9568 | 1.9367 | 1.9590 | 4.1804 | 4.1819 | 4.7806 |
| (0.042, 0.125, 0.062) | 0.9542 | 1.9368 | 1.9582 | 4.1652 | 4.1690 | 4.7956 |
| (0.042, 0.125, −0.062) | 0.9542 | 1.9368 | 1.9582 | 4.1652 | 4.1690 | 4.7956 |
| (0.167, 0.125, 0) | 0.9074 | 1.8548 | 1.8548 | 4.0957 | 4.0957 | 4.8877 |
| (0.25, 0.5, 0.125) | 0.7234 | 1.6449 | 1.6449 | 4.0959 | 4.0959 | 4.8452 |
| (0.125, 0.25, 0) | 0.9465 | 1.8716 | 1.8716 | 4.0966 | 4.0966 | 4.9212 |
| (0.125, 0.125, 0.062) | 0.9295 | 1.9000 | 1.9158 | 4.0977 | 4.1149 | 4.8629 |
| (0.125, 0.125, −0.062) | 0.9295 | 1.9000 | 1.9158 | 4.0977 | 4.1149 | 4.8629 |
| (0.083, 0.25, 0.375) | 0.6274 | 1.2709 | 1.3095 | 4.0981 | 4.1265 | 4.5257 |
| (0.083, 0.25, −0.375) | 0.6274 | 1.2709 | 1.3095 | 4.0981 | 4.1265 | 4.5257 |
| (0.167, 0, 0.125) | 0.8277 | 1.8208 | 1.8208 | 4.0982 | 4.0982 | 4.8798 |
| (0.083, 0.125, 0.375) | 0.6079 | 1.4244 | 1.4492 | 4.0989 | 4.1173 | 4.6525 |
| (0.083, 0.125, −0.375) | 0.6079 | 1.4244 | 1.4492 | 4.0989 | 4.1173 | 4.6525 |
| (0.25, 0.25, 0.375) | 0.6281 | 1.5137 | 1.5660 | 4.0997 | 4.1787 | 4.7901 |
| (0.25, 0.25, −0.375) | 0.6281 | 1.5137 | 1.5660 | 4.0997 | 4.1787 | 4.7901 |
| (0.083, 0, 0.5) | 0.5999 | 1.3858 | 1.3858 | 4.1009 | 4.1009 | 4.7223 |
| (0.125, 0.188, 0) | 0.9468 | 1.9009 | 1.9009 | 4.1015 | 4.1015 | 4.9074 |
| (0.083, 0.25, 0.25) | 0.7338 | 1.5303 | 1.5948 | 4.1017 | 4.1361 | 4.6260 |
| (0.083, 0.25, −0.25) | 0.7338 | 1.5303 | 1.5948 | 4.1017 | 4.1361 | 4.6260 |
| (0.083, 0.125, 0.5) | 0.5754 | 1.3192 | 1.3192 | 4.1033 | 4.1033 | 4.6649 |
| (0.083, 0.375, 0.375) | 0.6460 | 1.1196 | 1.1523 | 4.1045 | 4.1272 | 4.4418 |
| (0.083, 0.375, −0.375) | 0.6460 | 1.1196 | 1.1523 | 4.1045 | 4.1272 | 4.4418 |
| (0.167, 0, 0) | 0.9108 | 1.8651 | 1.8651 | 4.1045 | 4.1045 | 4.8778 |
| (0.083, 0.125, 0.062) | 0.9474 | 1.9297 | 1.9487 | 4.1306 | 4.1404 | 4.8308 |
| (0.083, 0.125, −0.062) | 0.9474 | 1.9297 | 1.9487 | 4.1306 | 4.1404 | 4.8308 |
| (0.25, 0.125, 0.125) | 0.7797 | 1.6060 | 1.6245 | 4.1051 | 4.1610 | 4.7718 |
| (0.25, 0.125, −0.125) | 0.7797 | 1.6060 | 1.6245 | 4.1051 | 4.1610 | 4.7718 |
| (0.083, 0.375, 0.25) | 0.7710 | 1.4286 | 1.4775 | 4.1055 | 4.1286 | 4.6059 |
| (0.083, 0.375, −0.25) | 0.7710 | 1.4286 | 1.4775 | 4.1055 | 4.1286 | 4.6059 |
| (0.125, 0.062, 0.062) | 0.9245 | 1.9207 | 1.9293 | 4.1055 | 4.1154 | 4.8641 |
| (0.125, 0.062, −0.062) | 0.9245 | 1.9207 | 1.9293 | 4.1055 | 4.1154 | 4.8641 |
| (0.125, 0, 0) | 0.9476 | 1.9473 | 1.9473 | 4.1134 | 4.1134 | 4.8749 |
| (0.083, 0, 0.375) | 0.5597 | 1.4970 | 1.4970 | 4.1064 | 4.1064 | 4.7453 |
| (0.167, 0.25, 0.5) | 0.5942 | 1.3452 | 1.3452 | 4.1068 | 4.1068 | 4.7176 |
| (0.125, 0.125, 0) | 0.9471 | 1.9254 | 1.9254 | 4.1070 | 4.1070 | 4.8923 |
| (0.083, 0.125, 0.25) | 0.6754 | 1.6535 | 1.6970 | 4.1072 | 4.1326 | 4.7021 |
| (0.083, 0.125, −0.25) | 0.6754 | 1.6535 | 1.6970 | 4.1072 | 4.1326 | 4.7021 |
| (0.083, 0.25, 0.5) | 0.5415 | 1.1543 | 1.1543 | 4.1098 | 4.1098 | 4.5339 |
| (0.125, 0.062, 0) | 0.9475 | 1.9416 | 1.9416 | 4.1116 | 4.1116 | 4.8797 |
| (0.25, 0, 0.5) | 0.6592 | 1.5556 | 1.5556 | 4.1120 | 4.1120 | 4.8734 |
| (0.125, 0, 0.062) | 0.9198 | 1.9310 | 1.9310 | 4.1120 | 4.1120 | 4.8744 |
| (0.25, 0, 0.375) | 0.6360 | 1.5759 | 1.5759 | 4.1129 | 4.1129 | 4.8592 |
| (0.25, 0.25, 0) | 0.7701 | 1.6370 | 1.6370 | 4.1147 | 4.1147 | 4.8091 |
| (0.083, 0.25, 0.125) | 0.9016 | 1.7725 | 1.8187 | 4.1159 | 4.1380 | 4.7860 |
| (0.083, 0.25, −0.125) | 0.9016 | 1.7725 | 1.8187 | 4.1159 | 4.1380 | 4.7860 |
| (0.083, 0.5, 0.25) | 0.7841 | 1.4085 | 1.4085 | 4.1159 | 4.1159 | 4.6432 |
| (0.083, 0.5, 0.375) | 0.6600 | 1.0660 | 1.0660 | 4.1168 | 4.1168 | 4.4434 |
| (0.083, 0.375, 0.125) | 0.9185 | 1.6992 | 1.7308 | 4.1169 | 4.1308 | 4.8139 |
| (0.083, 0.375, −0.125) | 0.9185 | 1.6992 | 1.7308 | 4.1169 | 4.1308 | 4.8139 |
| (0.083, 0.375, 0.5) | 0.5698 | 0.9722 | 0.9722 | 4.1185 | 4.1185 | 4.4095 |
| (0, 0, 0.5) | 0.5117 | 1.3311 | 1.3311 | 4.1194 | 4.1194 | 4.6423 |
| (0.083, 0, 0.25) | 0.6101 | 1.7231 | 1.7231 | 4.1199 | 4.1199 | 4.7965 |
| (0, 0.125, 0.5) | 0.4943 | 1.2513 | 1.2513 | 4.1201 | 4.1201 | 4.5769 |
| (0.25, 0.125, 0.5) | 0.6435 | 1.5436 | 1.5436 | 4.1210 | 4.1210 | 4.8612 |
| (0.167, 0.5, 0.375) | 0.6604 | 1.2869 | 1.2869 | 4.1211 | 4.1211 | 4.6373 |
| (0.25, 0, 0.25) | 0.6536 | 1.6046 | 1.6046 | 4.1213 | 4.1213 | 4.8206 |
| (0, 0.25, 0.5) | 0.4840 | 1.0610 | 1.0610 | 4.1215 | 4.1215 | 4.4341 |
| (0, 0, 0.125) | 0.8324 | 1.9311 | 1.9311 | 4.1750 | 4.1750 | 4.7744 |
| (0.083, 0.125, 0.125) | 0.8700 | 1.8633 | 1.8974 | 4.1228 | 4.1408 | 4.7865 |
| (0.083, 0.125, −0.125) | 0.8700 | 1.8633 | 1.8974 | 4.1228 | 4.1408 | 4.7865 |
| (0.083, 0.312, 0.062) | 0.9626 | 1.8112 | 1.8335 | 4.1228 | 4.1328 | 4.8803 |
| (0.083, 0.312, −0.062) | 0.9626 | 1.8112 | 1.8335 | 4.1228 | 4.1328 | 4.8803 |
| (0.083, 0.5, 0.125) | 0.9207 | 1.6828 | 1.6828 | 4.1230 | 4.1230 | 4.8557 |
| (0, 0.375, 0.5) | 0.5352 | 0.8552 | 0.8552 | 4.1231 | 4.1231 | 4.3064 |
| (0, 0.062, 0.125) | 0.8438 | 1.9085 | 1.9300 | 4.1738 | 4.1755 | 4.7404 |
| (0, 0.062, −0.125) | 0.8438 | 1.9085 | 1.9300 | 4.1738 | 4.1755 | 4.7404 |
| (0, 0.5, 0.5) | 0.6073 | 0.7307 | 0.7307 | 4.1237 | 4.1237 | 4.2565 |
| (0.083, 0.5, 0.5) | 0.6119 | 0.8783 | 0.8783 | 4.1237 | 4.1237 | 4.3582 |
| (0.083, 0.25, 0.062) | 0.9587 | 1.8502 | 1.8751 | 4.1238 | 4.1355 | 4.8622 |
| (0.083, 0.25, −0.062) | 0.9587 | 1.8502 | 1.8751 | 4.1238 | 4.1355 | 4.8622 |
| (0.042, 0, 0.125) | 0.8376 | 1.9289 | 1.9289 | 4.1626 | 4.1626 | 4.7920 |
| (0.042, 0.188, 0) | 0.9895 | 1.9287 | 1.9287 | 4.1675 | 4.1675 | 4.8783 |
| (0.042, 0.062, 0.125) | 0.8469 | 1.9072 | 1.9280 | 4.1602 | 4.1642 | 4.7592 |
| (0.042, 0.062, −0.125) | 0.8469 | 1.9072 | 1.9280 | 4.1602 | 4.1642 | 4.7592 |
| (0.083, 0.188, 0.062) | 0.9535 | 1.8917 | 1.9157 | 4.1265 | 4.1383 | 4.8445 |
| (0.083, 0.188, −0.062) | 0.9535 | 1.8917 | 1.9157 | 4.1265 | 4.1383 | 4.8445 |
| (0, 0.188, 0) | 0.9938 | 1.9271 | 1.9271 | 4.1824 | 4.1824 | 4.8705 |
| (0.25, 0.5, 0.25) | 0.6876 | 1.5829 | 1.5829 | 4.1269 | 4.1269 | 4.8194 |
| (0.083, 0.5, 0) | 0.9819 | 1.7856 | 1.7856 | 4.1270 | 4.1270 | 4.9519 |
| (0, 0.125, 0.375) | 0.5704 | 1.3823 | 1.3934 | 4.1274 | 4.1305 | 4.5663 |
| (0, 0.125, −0.375) | 0.5704 | 1.3823 | 1.3934 | 4.1274 | 4.1305 | 4.5663 |
| (0.083, 0.375, 0) | 0.9803 | 1.8144 | 1.8144 | 4.1276 | 4.1276 | 4.9445 |
| (0, 0.25, 0.375) | 0.6153 | 1.2109 | 1.2230 | 4.1279 | 4.1318 | 4.4321 |
| (0, 0.25, −0.375) | 0.6153 | 1.2109 | 1.2230 | 4.1279 | 4.1318 | 4.4321 |
| (0.083, 0.188, 0) | 0.9749 | 1.9254 | 1.9254 | 4.1334 | 4.1334 | 4.8958 |
| (0, 0, 0.375) | 0.4757 | 1.4601 | 1.4601 | 4.1286 | 4.1286 | 4.6675 |
| (0.083, 0.312, 0) | 0.9787 | 1.8468 | 1.8468 | 4.1287 | 4.1287 | 4.9342 |
| (0.167, 0.375, 0.5) | 0.6017 | 1.2219 | 1.2219 | 4.1291 | 4.1291 | 4.6151 |
| (0, 0.375, 0.375) | 0.6449 | 1.0382 | 1.0435 | 4.1295 | 4.1322 | 4.3435 |
| (0, 0.375, −0.375) | 0.6449 | 1.0382 | 1.0435 | 4.1295 | 4.1322 | 4.3435 |
| (0.083, 0.25, 0) | 0.9767 | 1.8858 | 1.8858 | 4.1307 | 4.1307 | 4.9181 |
| (0.25, 0.375, 0.375) | 0.6523 | 1.4769 | 1.5202 | 4.1307 | 4.1916 | 4.7595 |
| (0.25, 0.375, −0.375) | 0.6523 | 1.4769 | 1.5202 | 4.1307 | 4.1916 | 4.7595 |

BoltzTraP2 returned 2.0070 eV for the valence band's top and 4.0467 eV for the conduction band's bottom. Their difference is a gap of 2.040 eV, against 0.135 eV in the run that relaxed the cell, which had rVV10 and other settings, and no Hubbard term. The gap is left as it is, with no hybrid's correction.

A series can swing between its points, so 40 further k-points beside the edges were calculated and kept out of the fit:

| k | V1 calculated | V1 fitted | C1 calculated | C1 fitted |
| --- | --- | --- | --- | --- |
| (0.002, −0.009, −0.005) | 2.0068 | 2.0067 | 4.1847 | 4.1847 |
| (−0.013, −0.007, 0.014) | 2.0060 | 2.0060 | 4.1833 | 4.1833 |
| (−0.008, 0.024, −0.035) | 2.0009 | 2.0009 | 4.1833 | 4.1833 |
| (−0.034, 0.044, 0.028) | 1.9992 | 1.9992 | 4.1746 | 4.1745 |
| (0.002, −0.009, 0.12) | 1.9388 | 1.9388 | 4.1756 | 4.1756 |
| (−0.013, −0.007, 0.139) | 1.9141 | 1.9141 | 4.1713 | 4.1714 |
| (−0.008, 0.024, 0.09) | 1.9697 | 1.9697 | 4.1788 | 4.1788 |
| (−0.034, 0.044, 0.153) | 1.8942 | 1.8942 | 4.1607 | 4.1608 |
| (0.002, 0.116, −0.005) | 1.9746 | 1.9746 | 4.1837 | 4.1837 |
| (−0.013, 0.119, 0.014) | 1.9740 | 1.9740 | 4.1819 | 4.1820 |
| (−0.008, 0.149, −0.035) | 1.9545 | 1.9544 | 4.1813 | 4.1813 |
| (−0.034, 0.169, 0.028) | 1.9427 | 1.9426 | 4.1714 | 4.1714 |
| (0.086, −0.009, −0.005) | 1.9888 | 1.9888 | 4.1388 | 4.1388 |
| (0.07, −0.007, 0.014) | 1.9966 | 1.9966 | 4.1508 | 4.1508 |
| (0.075, 0.024, −0.035) | 1.9891 | 1.9891 | 4.1458 | 4.1457 |
| (0.049, 0.044, 0.028) | 1.9972 | 1.9972 | 4.1652 | 4.1652 |
| (0.086, 0.116, −0.005) | 1.9631 | 1.9631 | 4.1348 | 4.1347 |
| (0.07, 0.119, 0.014) | 1.9687 | 1.9687 | 4.1470 | 4.1470 |
| (0.075, 0.149, −0.035) | 1.9498 | 1.9498 | 4.1392 | 4.1392 |
| (0.049, 0.169, 0.028) | 1.9426 | 1.9426 | 4.1610 | 4.1610 |
| (0.169, 0.241, 0.12) | 1.7921 | 1.7921 | 4.0557 | 4.0558 |
| (0.154, 0.244, 0.139) | 1.7895 | 1.7895 | 4.0586 | 4.0586 |
| (0.159, 0.274, 0.09) | 1.8110 | 1.8110 | 4.0616 | 4.0616 |
| (0.133, 0.294, 0.153) | 1.7552 | 1.7553 | 4.0690 | 4.0689 |
| (0.169, 0.241, 0.245) | 1.6626 | 1.6626 | 4.0504 | 4.0504 |
| (0.154, 0.244, 0.264) | 1.6268 | 1.6269 | 4.0562 | 4.0562 |
| (0.159, 0.274, 0.215) | 1.6848 | 1.6848 | 4.0528 | 4.0528 |
| (0.133, 0.294, 0.278) | 1.5453 | 1.5455 | 4.0685 | 4.0682 |
| (0.169, 0.241, −0.255) | 1.6481 | 1.6481 | 4.0511 | 4.0511 |
| (0.154, 0.244, −0.236) | 1.6702 | 1.6702 | 4.0548 | 4.0548 |
| (0.159, 0.274, −0.285) | 1.5765 | 1.5766 | 4.0580 | 4.0578 |
| (0.133, 0.294, −0.222) | 1.6510 | 1.6512 | 4.0664 | 4.0664 |
| (0.169, 0.241, −0.13) | 1.7844 | 1.7844 | 4.0543 | 4.0543 |
| (0.154, 0.244, −0.111) | 1.8133 | 1.8133 | 4.0621 | 4.0621 |
| (0.159, 0.274, −0.16) | 1.7520 | 1.7520 | 4.0538 | 4.0539 |
| (0.133, 0.294, −0.097) | 1.8148 | 1.8148 | 4.0744 | 4.0744 |
| (0.169, 0.366, 0.12) | 1.7490 | 1.7490 | 4.0561 | 4.0561 |
| (0.154, 0.369, 0.139) | 1.7337 | 1.7337 | 4.0612 | 4.0613 |
| (0.159, 0.399, 0.09) | 1.7670 | 1.7669 | 4.0631 | 4.0633 |
| (0.133, 0.419, 0.153) | 1.6898 | 1.6898 | 4.0774 | 4.0773 |

Over all the bands, weighted by how near each level is to its edge, the root mean square miss is 0.1 meV. The series overshoots the calculated edges by 5 meV at most.

### Valleys and band edges

A valley is a minimum of a band's distance from the gap. Minima with a barrier of under 15 meV between them count as one valley, which is placed at a point of symmetry if it holds one, and its depth is that of its lowest point. These lie within 0.3 eV of their edge. Copies are those that symmetry makes, less any that are joined in that way, and more copies or bands hold more carriers at the same energy. Each band here holds one electron to a cell, since the two spins are counted apart.

| Carriers | k | Depth (eV) | Copies | Bands |
| --- | --- | --- | --- | --- |
| holes | (0, 0, 0) | 0.000 | 1 | 2 |
| electrons | (0.188, 0.264, 0.2) | 0.000 | 4 | 1 |
| electrons | (0.188, 0.264, −0.2) | 0.000 | 4 | 1 |
| electrons | (0, 0.5, 0.5) | 0.210 | 1 | 2 |

The highest valence band is 1.28 eV wide among the calculated points, and the lowest conduction band 0.34 eV.

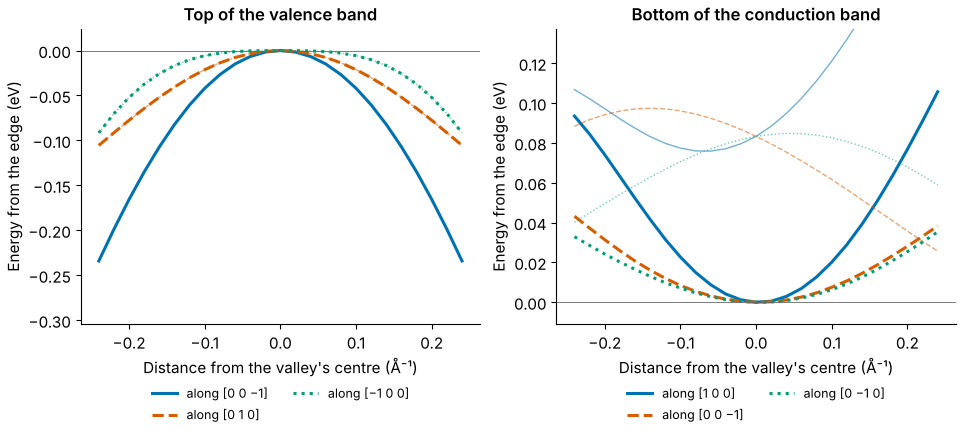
The interpolated bands of NiH2BrN (S87) near each edge, in r²SCAN+U, along the three principal axes of that side's conductivity. Thick lines are the band at the edge, and thin ones any of the next three that come into view. The two panels have their own scales.

The band at the holes' edge, in eV from that edge, through k = (0, 0, 0):

| Distance (Å⁻¹) | Along [0 0 −1] | Along [0 1 0] | Along [−1 0 0] |
| --- | --- | --- | --- |
| −0.24 | −0.2341 | −0.1055 | −0.0916 |
| −0.22 | −0.1988 | −0.0914 | −0.0702 |
| −0.20 | −0.1656 | −0.0776 | −0.0522 |
| −0.18 | −0.1350 | −0.0644 | −0.0374 |
| −0.16 | −0.1072 | −0.0520 | −0.0257 |
| −0.14 | −0.0823 | −0.0406 | −0.0167 |
| −0.12 | −0.0605 | −0.0303 | −0.0102 |
| −0.10 | −0.0420 | −0.0213 | −0.0057 |
| −0.08 | −0.0268 | −0.0137 | −0.0029 |
| −0.06 | −0.0150 | −0.0078 | −0.0012 |
| −0.04 | −0.0067 | −0.0035 | −0.0004 |
| −0.02 | −0.0017 | −0.0009 | −0.0001 |
| 0.00 | 0.0000 | 0.0000 | 0.0000 |
| 0.02 | −0.0017 | −0.0009 | −0.0001 |
| 0.04 | −0.0067 | −0.0035 | −0.0004 |
| 0.06 | −0.0150 | −0.0078 | −0.0012 |
| 0.08 | −0.0268 | −0.0137 | −0.0029 |
| 0.10 | −0.0420 | −0.0213 | −0.0057 |
| 0.12 | −0.0605 | −0.0303 | −0.0102 |
| 0.14 | −0.0823 | −0.0406 | −0.0167 |
| 0.16 | −0.1072 | −0.0520 | −0.0257 |
| 0.18 | −0.1350 | −0.0644 | −0.0374 |
| 0.20 | −0.1656 | −0.0776 | −0.0522 |
| 0.22 | −0.1988 | −0.0914 | −0.0702 |
| 0.24 | −0.2341 | −0.1055 | −0.0916 |

Its rise is its mean move away from the gap at ±0.04 Å⁻¹, and a parabola has m/mₑ = 3.81 eV Å² × k² over that rise. These masses are the fitted series' at this one point, and the next section's average over all the warm carriers.

| Along | Rise (meV) | Mass (mₑ) |
| --- | --- | --- |
| [0 0 −1] | 6.70 | 0.91 |
| [0 1 0] | 3.50 | 1.7 |
| [−1 0 0] | 0.40 | 15 |

The band at the electrons' edge, in eV from that edge, through k = (0.188, 0.264, 0.2):

| Distance (Å⁻¹) | Along [1 0 0] | Along [0 0 −1] | Along [0 −1 0] |
| --- | --- | --- | --- |
| −0.24 | 0.0935 | 0.0432 | 0.0329 |
| −0.22 | 0.0844 | 0.0372 | 0.0285 |
| −0.20 | 0.0741 | 0.0314 | 0.0242 |
| −0.18 | 0.0632 | 0.0259 | 0.0202 |
| −0.16 | 0.0522 | 0.0207 | 0.0165 |
| −0.14 | 0.0416 | 0.0161 | 0.0130 |
| −0.12 | 0.0316 | 0.0120 | 0.0098 |
| −0.10 | 0.0227 | 0.0084 | 0.0071 |
| −0.08 | 0.0150 | 0.0055 | 0.0047 |
| −0.06 | 0.0088 | 0.0032 | 0.0028 |
| −0.04 | 0.0041 | 0.0015 | 0.0013 |
| −0.02 | 0.0012 | 0.0004 | 0.0004 |
| 0.00 | 0.0000 | 0.0000 | 0.0000 |
| 0.02 | 0.0005 | 0.0002 | 0.0001 |
| 0.04 | 0.0029 | 0.0011 | 0.0008 |
| 0.06 | 0.0069 | 0.0026 | 0.0021 |
| 0.08 | 0.0127 | 0.0047 | 0.0039 |
| 0.10 | 0.0201 | 0.0075 | 0.0063 |
| 0.12 | 0.0289 | 0.0107 | 0.0092 |
| 0.14 | 0.0392 | 0.0145 | 0.0126 |
| 0.16 | 0.0507 | 0.0187 | 0.0165 |
| 0.18 | 0.0633 | 0.0233 | 0.0208 |
| 0.20 | 0.0768 | 0.0281 | 0.0254 |
| 0.22 | 0.0910 | 0.0331 | 0.0302 |
| 0.24 | 0.1057 | 0.0383 | 0.0353 |

Its rises and masses are found in the same way.

| Along | Rise (meV) | Mass (mₑ) |
| --- | --- | --- |
| [1 0 0] | 3.50 | 1.7 |
| [0 0 −1] | 1.30 | 4.7 |
| [0 −1 0] | 1.05 | 5.8 |

### Effective masses

The mass that counts for conduction averages over every valley and band that the carriers occupy. With one time τ between collisions, σ = ne²τ/m, so the calculated σ/τ and n give the tensor 1/m without any knowledge of τ.

For holes at 300 K, BoltzTraP2 returned these densities and conductivities, with σ/τ in 10¹⁶ S/(m s):

| Fermi level into the band (eV) | Holes per cm³ | xx | xy | xz | yy | yz | zz |
| --- | --- | --- | --- | --- | --- | --- | --- |
| −0.220 | 1.37×10¹⁶ | 0.0435 | 0.0000 | 0.0000 | 0.0150 | 0.0000 | 0.0183 |
| −0.200 | 2.98×10¹⁶ | 0.0943 | 0.0000 | 0.0000 | 0.0326 | 0.0000 | 0.0396 |
| −0.180 | 6.46×10¹⁶ | 0.2043 | 0.0000 | 0.0000 | 0.0707 | 0.0000 | 0.0859 |
| −0.160 | 1.40×10¹⁷ | 0.4427 | 0.0000 | 0.0000 | 0.1531 | 0.0000 | 0.1861 |
| −0.140 | 3.03×10¹⁷ | 0.9587 | 0.0000 | 0.0000 | 0.3317 | 0.0000 | 0.4029 |
| −0.120 | 6.55×10¹⁷ | 2.0741 | 0.0000 | 0.0000 | 0.7178 | 0.0000 | 0.8715 |
| −0.100 | 1.41×10¹⁸ | 4.4764 | 0.0000 | 0.0000 | 1.5504 | 0.0000 | 1.8801 |
| −0.080 | 3.04×10¹⁸ | 9.6139 | 0.0000 | 0.0000 | 3.3357 | 0.0000 | 4.0340 |
| −0.060 | 6.46×10¹⁸ | 20.4374 | 0.0000 | 0.0000 | 7.1173 | 0.0000 | 8.5584 |
| −0.040 | 1.35×10¹⁹ | 42.5705 | 0.0000 | 0.0000 | 14.9344 | 0.0000 | 17.7539 |
| −0.020 | 2.70×10¹⁹ | 85.4240 | 0.0000 | 0.0000 | 30.3782 | 0.0000 | 35.3435 |
| 0.000 | 5.11×10¹⁹ | 161.4740 | 0.0000 | 0.0000 | 58.7162 | 0.0000 | 65.8684 |
| +0.020 | 8.94×10¹⁹ | 281.9440 | 0.0000 | 0.0000 | 105.7580 | 0.0000 | 112.4450 |

Between those rows, the 1.0×10¹⁷ holes per cm³ of a net doping of 10¹⁷ have this σ/τ, in the same unit:

```
    0.3164     0.0000     0.0000
    0.0000     0.1094     0.0000
    0.0000     0.0000     0.1330
```

Dividing by ne²/mₑ = 0.2818, also in that unit, gives 1/m in 1/mₑ:

```
    1.123     0.000     0.000
    0.000     0.388     0.000
    0.000     0.000     0.472
```

Its principal masses are 0.89 along [0 0 1], 2.1 along [0 1 0] and 2.6 along [1 0 0]. The conductivity mass of grains side by side is their harmonic mean, 1.51 mₑ. The Fermi level lies 0.169 eV from the edge, inside the gap, where one parabolic band of free electrons would hold 3.68×10¹⁶ per cm³. The density-of-states mass is therefore (1.00×10¹⁷/3.68×10¹⁶)^(2/3) = 1.95 mₑ.

With four different tenths of the k-points left out of the fit, though never the two at the edges, the conductivity mass is 1.513, 1.513, 1.513 and 1.513. Its largest change, 1.7×10⁻⁴ mₑ, is taken as the error from the sampling.

For electrons at 300 K, BoltzTraP2 returned these densities and conductivities, with σ/τ in 10¹⁶ S/(m s):

| Fermi level into the band (eV) | Electrons per cm³ | xx | xy | xz | yy | yz | zz |
| --- | --- | --- | --- | --- | --- | --- | --- |
| −0.300 | 1.02×10¹⁶ | 0.0027 | 0.0000 | 0.0000 | 0.0114 | 0.0000 | 0.0022 |
| −0.280 | 2.22×10¹⁶ | 0.0060 | 0.0000 | 0.0000 | 0.0246 | 0.0000 | 0.0048 |
| −0.260 | 4.81×10¹⁶ | 0.0129 | 0.0000 | 0.0000 | 0.0534 | 0.0000 | 0.0105 |
| −0.240 | 1.04×10¹⁷ | 0.0280 | 0.0000 | 0.0000 | 0.1157 | 0.0000 | 0.0228 |
| −0.220 | 2.26×10¹⁷ | 0.0607 | 0.0000 | 0.0000 | 0.2507 | 0.0000 | 0.0494 |
| −0.200 | 4.90×10¹⁷ | 0.1315 | 0.0000 | 0.0000 | 0.5433 | 0.0000 | 0.1070 |
| −0.180 | 1.06×10¹⁸ | 0.2849 | 0.0000 | 0.0000 | 1.1775 | 0.0000 | 0.2320 |
| −0.160 | 2.30×10¹⁸ | 0.6172 | 0.0000 | 0.0000 | 2.5513 | 0.0000 | 0.5026 |
| −0.140 | 4.98×10¹⁸ | 1.3363 | 0.0000 | 0.0000 | 5.5248 | 0.0000 | 1.0881 |
| −0.120 | 1.08×10¹⁹ | 2.8894 | 0.0000 | 0.0000 | 11.9507 | 0.0000 | 2.3526 |
| −0.100 | 2.33×10¹⁹ | 6.2291 | 0.0000 | 0.0000 | 25.7876 | 0.0000 | 5.0715 |
| −0.080 | 5.01×10¹⁹ | 13.3462 | 0.0000 | 0.0000 | 55.3586 | 0.0000 | 10.8638 |

Between those rows, the 1.0×10¹⁷ electrons per cm³ of a net doping of 10¹⁷ have this σ/τ, in the same unit:

```
    0.026845     0.000000     0.000000
    0.000000     0.110945     0.000000
    0.000000     0.000000     0.021859
```

Dividing by ne²/mₑ = 0.2818, also in that unit, gives 1/m in 1/mₑ:

```
    0.09526     0.00000     0.00000
    0.00000     0.39371     0.00000
    0.00000     0.00000     0.07757
```

Its principal masses are 2.5 along [1 0 0], 10 along [0 0 1] and 13 along [0 1 0]. The conductivity mass of grains side by side is their harmonic mean, 5.30 mₑ. The Fermi level lies 0.241 eV from the edge, inside the gap, where one parabolic band of free electrons would hold 2.26×10¹⁵ per cm³. The density-of-states mass is therefore (1.00×10¹⁷/2.26×10¹⁵)^(2/3) = 12.5 mₑ.

With four different tenths of the k-points left out of the fit, though never the two at the edges, the conductivity mass is 5.296, 5.296, 5.291 and 5.296. Its largest change, 0.0040 mₑ, is taken as the error from the sampling. BoltzTraP2's four fits and sums, for both carriers, took 11 s on 4 CPUs (AMD EPYC).

Hotter carriers reach further from the edge, where a band is no longer a parabola and other valleys begin:

| Carriers | T (K) | Lightest | Middle | Heaviest | Conductivity mass | Density-of-states mass |
| --- | --- | --- | --- | --- | --- | --- |
| holes | 300 | 0.891 | 2.12 | 2.57 | 1.51 | 1.95 |
| holes | 600 | 0.930 | 2.25 | 2.79 | 1.60 | 1.94 |
| holes | 900 | 1.02 | 2.23 | 3.82 | 1.77 | 2.05 |
| electrons | 300 | 2.54 | 10.5 | 12.9 | 5.30 | 12.5 |
| electrons | 600 | 3.54 | 17.8 | 22.3 | 7.83 | 11.7 |
| electrons | 900 | 4.43 | 23.4 | 29.6 | 9.93 | 10.4 |

### The undoped crystal

A band holds carriers as N = 2(m kT/2πħ²)^(3/2) levels at its edge would, with m the density-of-states mass above. Heat then excites nᵢ = √(N_c N_v) exp(−E_g/2kT) of each kind. The gap is 2.040 eV, as these bands have it, and is kept at its value for atoms at rest.

| T (K) | N_c (per cm³) | N_v (per cm³) | E_g/2kT | nᵢ (per cm³) | Fermi level above the valence top (eV) |
| --- | --- | --- | --- | --- | --- |
| 300 | 1.11×10²¹ | 6.82×10¹⁹ | 39.45 | 2030 | 0.984 |
| 600 | 2.85×10²¹ | 1.92×10²⁰ | 19.72 | 2.01×10¹² | 0.950 |
| 900 | 4.38×10²¹ | 3.82×10²⁰ | 13.15 | 2.52×10¹⁵ | 0.925 |

### The Hall effect

With one kind of carrier alone, a Hall measurement gives n/r in place of the carriers' density n. With one time between collisions, the factor r is 1 for a single parabolic band, and departs from it where bands are warped or where light and heavy carriers conduct together. The sums were taken on a mesh of 135×99×99. For each carrier, S is the sum of v²(−∂f/∂E) along an axis, in 1/mₑ, and A is that of the slopes times the band's curvature in the plane of two axes, in 1/mₑ². For a field along axis 3, r₃ = A₁₂/(S₁S₂), and likewise for the others. None is given where the carriers would have to move along an axis with a mass over 3, since they would hop. A time that changes with energy would raise r. The fit and these sums took 23 s on 16 CPUs (AMD EPYC).

For holes, axes 1, 2 and 3 lie along [0 0 −1], [0 −1 0] and [1 0 0].

| T (K) | Per cm³ | S₁ | S₂ | S₃ | A₂₃ | A₁₃ | A₁₂ | r₁ | r₂ | r₃ |
| --- | --- | --- | --- | --- | --- | --- | --- | --- | --- | --- |
| 300 | 10¹⁷ | 1.123 | 0.4720 | 0.3884 | 0.1599 | 0.4178 | 0.5074 | 0.87 | 0.96 | 0.96 |
| 300 | 10¹⁹ | 1.122 | 0.4691 | 0.3924 | 0.1602 | 0.4214 | 0.5043 | 0.87 | 0.96 | 0.96 |
| 300 | 10²⁰ | 1.118 | 0.4431 | 0.4226 | 0.1596 | 0.4458 | 0.4747 | 0.85 | 0.94 | 0.96 |
| 600 | 10¹⁷ | 1.076 | 0.3591 | 0.4453 | 0.1240 | 0.4136 | 0.3661 | 0.78 | 0.86 | 0.95 |
| 600 | 10¹⁹ | 1.075 | 0.3570 | 0.4463 | 0.1233 | 0.4135 | 0.3635 | 0.77 | 0.86 | 0.95 |
| 600 | 10²⁰ | 1.067 | 0.3385 | 0.4543 | 0.1169 | 0.4109 | 0.3403 | 0.76 | 0.85 | 0.94 |
| 900 | 10¹⁷ | 0.9848 | 0.2620 | 0.4493 | 0.08042 | 0.3226 | 0.2388 | 0.68 | 0.73 | 0.93 |
| 900 | 10¹⁹ | 0.9838 | 0.2607 | 0.4495 | 0.07988 | 0.3216 | 0.2371 | 0.68 | 0.73 | 0.92 |
| 900 | 10²⁰ | 0.9748 | 0.2494 | 0.4509 | 0.07501 | 0.3131 | 0.2225 | 0.67 | 0.71 | 0.92 |

### Limits

A mass's error bar is its largest change when a tenth of the k-points is left out of the fit. That covers the sampling alone, and not the functional or the model. Spin–orbit coupling is left out of S87, though heavy elements make up much of a band edge in the run that relaxed the cell, so that side's mass is uncertain. Any open shell's filling is the one in which the run settled, and wasn't compared with others. No Boltzmann mobility is given. Moments that heat has disordered would scatter the carriers and change their bands, which this calculation leaves out. Whether the crystal can be doped is a question for its defects.

## Thermoelectric transport in NiH2BrN (S87)

The bands are VASP's, in r²SCAN, with a Hubbard U where the polymorph has one.

The values are those of state S87, which stands for the polymorph. The bands, and any rates of scattering, are those of the calculation of the carriers.

### From the bands alone

The Seebeck coefficient S is the mean entropy that a carrier takes with it, over its charge. It depends on how the time between collisions changes with energy, and not on its size, so with few carriers, all of one kind, the bands nearly settle it. Rigid bands are filled to each doping. Two simple models show how much it hangs on the scattering: one time for all carriers, and a rate in proportion to the density of states, as sound waves give. σ/τ is the conductivity for each second of that one time. A mean S is tr(σS)/tr σ, in which each direction counts by its conductivity, so off-diagonal terms can put it outside the three entries shown. The second model's rate can turn the sign of S, which is that model's doing and no prediction. Where heat excites about as many carriers as the doping gives, electrons and holes cancel in S, which then hangs on the gap and on the ratio of their times.

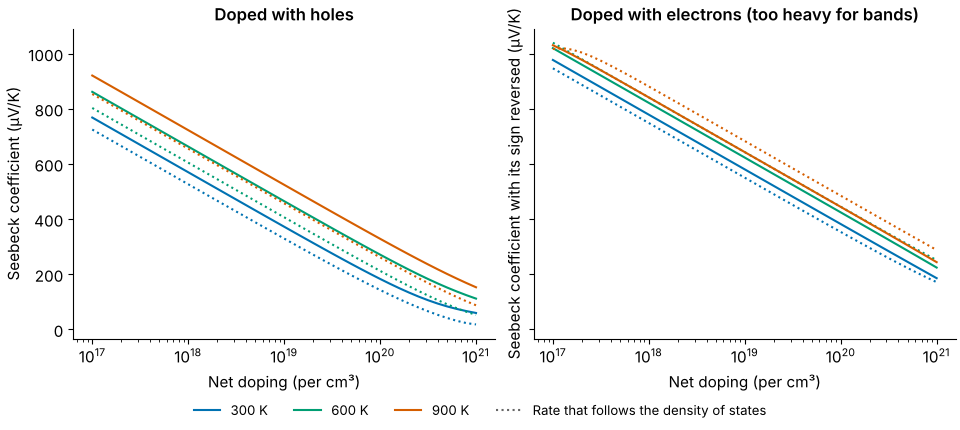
The Seebeck coefficient of NiH2BrN (S87) from its bands alone, for grains side by side. Solid lines give every carrier the same time between collisions, and dotted ones a rate of scattering in proportion to the density of states. Where the carriers are too heavy for bands, the values are only formal.

With holes, BoltzTraP2's sums give the following, with S in μV/K:

| T (K) | Net doping per cm³ | Fermi level into the band (eV) | S xx | S yy | S zz | Mean S | Mean S in the second model | σ/τ (S/(m s)) |
| --- | --- | --- | --- | --- | --- | --- | --- | --- |
| 300 | 10¹⁷ | −0.169 | +768 | +792 | +750 | +769 | +725 | 1.86×10¹⁵ |
| 300 | 3×10¹⁷ | −0.140 | +673 | +698 | +656 | +674 | +630 | 5.59×10¹⁵ |
| 300 | 10¹⁸ | −0.109 | +570 | +594 | +552 | +570 | +527 | 1.86×10¹⁶ |
| 300 | 3×10¹⁸ | −0.080 | +475 | +499 | +457 | +476 | +432 | 5.59×10¹⁶ |
| 300 | 10¹⁹ | −0.048 | +372 | +396 | +354 | +373 | +330 | 1.86×10¹⁷ |
| 300 | 3×10¹⁹ | −0.017 | +280 | +302 | +261 | +280 | +238 | 5.59×10¹⁷ |
| 300 | 10²⁰ | +0.025 | +184 | +203 | +164 | +183 | +143 | 1.86×10¹⁸ |
| 300 | 3×10²⁰ | +0.080 | +111 | +124 | +86 | +109 | +69 | 5.49×10¹⁸ |
| 300 | 10²¹ | +0.182 | +64 | +69 | +20 | +60 | +18 | 1.65×10¹⁹ |
| 600 | 10¹⁷ | −0.391 | +865 | +885 | +823 | +862 | +803 | 1.77×10¹⁵ |
| 600 | 3×10¹⁷ | −0.334 | +770 | +791 | +728 | +767 | +709 | 5.30×10¹⁵ |
| 600 | 10¹⁸ | −0.272 | +666 | +687 | +624 | +663 | +605 | 1.77×10¹⁶ |
| 600 | 3×10¹⁸ | −0.215 | +572 | +592 | +530 | +569 | +510 | 5.30×10¹⁶ |
| 600 | 10¹⁹ | −0.152 | +469 | +489 | +426 | +465 | +407 | 1.76×10¹⁷ |
| 600 | 3×10¹⁹ | −0.093 | +375 | +395 | +332 | +372 | +313 | 5.28×10¹⁷ |
| 600 | 10²⁰ | −0.024 | +275 | +294 | +231 | +271 | +213 | 1.75×10¹⁸ |
| 600 | 3×10²⁰ | +0.050 | +191 | +207 | +142 | +187 | +127 | 5.11×10¹⁸ |
| 600 | 10²¹ | +0.162 | +115 | +128 | +59 | +112 | +53 | 1.55×10¹⁹ |
| 900 | 10¹⁷ | −0.640 | +924 | +944 | +871 | +921 | +854 | 1.59×10¹⁵ |
| 900 | 3×10¹⁷ | −0.555 | +829 | +850 | +777 | +827 | +759 | 4.78×10¹⁵ |
| 900 | 10¹⁸ | −0.461 | +725 | +746 | +673 | +723 | +656 | 1.59×10¹⁶ |
| 900 | 3×10¹⁸ | −0.376 | +631 | +652 | +579 | +628 | +561 | 4.78×10¹⁶ |
| 900 | 10¹⁹ | −0.282 | +527 | +548 | +475 | +525 | +457 | 1.59×10¹⁷ |
| 900 | 3×10¹⁹ | −0.195 | +433 | +454 | +381 | +431 | +363 | 4.76×10¹⁷ |
| 900 | 10²⁰ | −0.098 | +331 | +352 | +279 | +329 | +261 | 1.57×10¹⁸ |
| 900 | 3×10²⁰ | 0.000 | +242 | +261 | +189 | +240 | +172 | 4.60×10¹⁸ |
| 900 | 10²¹ | +0.129 | +153 | +171 | +103 | +153 | +88 | 1.41×10¹⁹ |

With four different tenths of the k-points left out of the fit, the mean S at 300 K and 10¹⁹ holes per cm³ is +372.6, +372.6, +372.6 and +372.7.

With electrons, which are too heavy for band transport, so that these are formal values, BoltzTraP2's sums give the following, with S in μV/K:

| T (K) | Net doping per cm³ | Fermi level into the band (eV) | S xx | S yy | S zz | Mean S | Mean S in the second model | σ/τ (S/(m s)) |
| --- | --- | --- | --- | --- | --- | --- | --- | --- |
| 300 | 10¹⁷ | −0.241 | −960 | −985 | −957 | −977 | −947 | 5.32×10¹⁴ |
| 300 | 3×10¹⁷ | −0.212 | −866 | −891 | −862 | −883 | −852 | 1.60×10¹⁵ |
| 300 | 10¹⁸ | −0.181 | −762 | −787 | −759 | −779 | −749 | 5.32×10¹⁵ |
| 300 | 3×10¹⁸ | −0.153 | −667 | −692 | −664 | −684 | −654 | 1.60×10¹⁶ |
| 300 | 10¹⁹ | −0.122 | −563 | −589 | −560 | −581 | −550 | 5.32×10¹⁶ |
| 300 | 3×10¹⁹ | −0.093 | −469 | −494 | −466 | −486 | −456 | 1.59×10¹⁷ |
| 300 | 10²⁰ | −0.061 | −365 | −390 | −362 | −382 | −354 | 5.27×10¹⁷ |
| 300 | 3×10²⁰ | −0.032 | −271 | −296 | −267 | −288 | −263 | 1.55×10¹⁸ |
| 300 | 10²¹ | +0.005 | −168 | −194 | −164 | −186 | −172 | 4.82×10¹⁸ |
| 600 | 10¹⁷ | −0.530 | −1006 | −1025 | −1005 | −1020 | −1040 | 3.60×10¹⁴ |
| 600 | 3×10¹⁷ | −0.474 | −911 | −931 | −910 | −925 | −945 | 1.08×10¹⁵ |
| 600 | 10¹⁸ | −0.411 | −808 | −827 | −806 | −822 | −841 | 3.60×10¹⁵ |
| 600 | 3×10¹⁸ | −0.355 | −713 | −732 | −712 | −727 | −747 | 1.08×10¹⁶ |
| 600 | 10¹⁹ | −0.292 | −609 | −629 | −608 | −623 | −643 | 3.60×10¹⁶ |
| 600 | 3×10¹⁹ | −0.235 | −514 | −534 | −513 | −529 | −548 | 1.08×10¹⁷ |
| 600 | 10²⁰ | −0.173 | −411 | −430 | −409 | −425 | −445 | 3.58×10¹⁷ |
| 600 | 3×10²⁰ | −0.114 | −316 | −335 | −314 | −330 | −352 | 1.06×10¹⁸ |
| 600 | 10²¹ | −0.047 | −211 | −229 | −209 | −224 | −251 | 3.37×10¹⁸ |
| 900 | 10¹⁷ | −0.829 | −1003 | −1037 | −1025 | −1031 | −1017 | 2.85×10¹⁴ |
| 900 | 3×10¹⁷ | −0.744 | −942 | −945 | −941 | −944 | −978 | 8.52×10¹⁴ |
| 900 | 10¹⁸ | −0.650 | −842 | −842 | −839 | −841 | −881 | 2.84×10¹⁵ |
| 900 | 3×10¹⁸ | −0.565 | −748 | −747 | −744 | −747 | −787 | 8.51×10¹⁵ |
| 900 | 10¹⁹ | −0.472 | −644 | −643 | −640 | −643 | −683 | 2.84×10¹⁶ |
| 900 | 3×10¹⁹ | −0.386 | −549 | −549 | −546 | −548 | −589 | 8.50×10¹⁶ |
| 900 | 10²⁰ | −0.292 | −446 | −445 | −442 | −444 | −485 | 2.82×10¹⁷ |
| 900 | 3×10²⁰ | −0.206 | −351 | −349 | −347 | −349 | −391 | 8.38×10¹⁷ |
| 900 | 10²¹ | −0.106 | −247 | −243 | −244 | −244 | −288 | 2.69×10¹⁸ |

With four different tenths of the k-points left out of the fit, the mean S at 300 K and 10¹⁹ electrons per cm³ is −580.5, −580.5, −580.4 and −580.4.

### Limits

The error bar on a Seebeck coefficient from the bands alone is its largest change when a tenth of the k-points is left out of the fit. That covers the sampling alone, and not the functional or the model. Spin–orbit coupling is left out of S87, though heavy elements make up much of a band edge in the run that relaxed the cell, so that side's mass is uncertain. U − J is 2.2 eV on Ni d, as fixed by matching HSE06's moment in this compound. The moments were started opposed, as in the lowest of the calculated orders that fit this cell, and the cell ended with 0.0 μB. That state is kept at every temperature. Any open shell's filling is the one in which the run settled, and wasn't compared with others. No power factor is given. Moments that heat has disordered would scatter the carriers and change their bands, which this calculation leaves out. The electrons are so heavy that they may hop, and the Seebeck coefficient of a band then doesn't apply. The bands are taken as rigid, and as they are at 0 K. Whether the crystal can be doped so far, or survives these temperatures, isn't decided here.
